# Simulated properties of La4Pr3Mo4O24, polymorph S79

The nominal charges in La4Pr3Mo4O24 are La +3, Pr +4, Mo +6 and O -2. A structure search gave the polymorphs and their orderings their names. “The learned potential” is the interatomic potential of that search. Our DFT code, like VASP, is a plane-wave DFT code. These logs supplement a report on the compound, whose other calculations supply the inputs that aren't derived here.

S79, an ordered state, as partly relaxed in r²SCAN+rVV10 with no U, in fractional coordinates:
P1; a 6.946, b 7.261, c 10.188, α 108.8, β 92.0, γ 90.1
La 0.991 0.283 0.550
La 0.200 0.063 0.143
La 0.685 0.781 0.588
La 0.534 0.413 0.879
Pr 0.718 0.387 0.244
Pr 0.214 0.711 0.352
Pr 0.732 0.872 0.240
Mo 0.606 0.958 0.938
Mo 0.473 0.225 0.482
Mo 0.006 0.513 0.990
Mo 0.149 0.864 0.715
O 0.064 0.752 0.148
O 0.252 0.429 0.439
O 0.592 0.716 0.804
O 0.999 0.655 0.680
O 0.747 0.560 0.077
O 0.352 0.324 0.645
O 0.515 0.218 0.043
O 0.206 0.391 0.293
O 0.661 0.065 0.506
O 0.484 0.860 0.064
O 0.904 0.695 0.386
O 0.523 0.679 0.328
O 0.254 0.049 0.417
O 0.616 0.064 0.793
O 0.223 0.553 0.917
O 0.334 0.813 0.594
O 0.662 0.426 0.504
O 0.871 0.418 0.827
O 0.909 0.158 0.309
O 0.840 0.970 0.015
O 0.505 0.162 0.289
O 0.053 0.321 0.055
O 0.995 0.027 0.668
O 0.245 0.962 0.885
La has 7 to 10 O at 2.38–2.85 Å; Pr has 7 or 9 O at 2.17–2.74 Å; Mo has 4 or 5 O at 1.75–2.02 Å, not counting any longer bonds; O–O contacts of 1.44 Å.
By those neighbours, the La polyhedra share corners and edges with one another and form a three-dimensional network; the Pr polyhedra share corners, edges and faces with one another and form sheets; no two Mo share an anion. All the bonds between cations and anions together form a three-dimensional network.

A calculation below may use another cell or other axes, or relax the structure again.

## Magnetism of La4Pr3Mo4O24, polymorph S79

These runs look for the magnetic ground state. They fix a Hubbard U, try several fillings of the open shells, and go on to compare spin orders where there are any to compare.

Starting structure, polymorph S79, from a relaxation in r²SCAN+rVV10 that didn't meet its tolerances
atoms  volume (Å³ an atom)
35     13.886

Our DFT code, linear response in r²SCAN+U, polymorph S79, in a first state, with U in = Pr 4.0 eV, cell repeated 1×1×1
Crystal: 35 atoms, lattice volume = 486.007 Å³
Pr (atom 32 and its equivalents): n₀ = 2.1899, χ₀ = -0.0573 eV⁻¹, χ = -0.0508 eV⁻¹, U = 2.241 eV
Pr (atom 33 and its equivalents): n₀ = 1.9996, χ₀ = -0.4060 eV⁻¹, χ = -0.1322 eV⁻¹, U = 5.091 eV
Pr (atom 34 and its equivalents): n₀ = 2.1975, χ₀ = -0.0727 eV⁻¹, χ = -0.0586 eV⁻¹, U = 3.260 eV

Our DFT code, linear response in r²SCAN+U, polymorph S79, in the lowest state of an earlier search, with U in = Pr 3.53 eV, cell repeated 1×1×1
Crystal: 35 atoms, lattice volume = 486.007 Å³
The response gave no U.

Mean energy of the shell's filled levels (eV), polymorph S79, and the U at which r²SCAN+U meets HSE06: U in + (HSE06 − at U in) / (at U in + 1 − at U in)
element  measured from                      HSE06  at U in  at U in + 1  U (eV)
Pr       the mean of the filled O p levels  2.278  1.572    1.12         1.97

Our DFT code, linear response in r²SCAN+U, polymorph S79, in the lowest state of the search below, with U in = Pr 1.97 eV, cell repeated 1×1×1
Crystal: 35 atoms, lattice volume = 486.007 Å³
The response gave no U.

Mean energy of the shell's filled levels (eV), polymorph S79, and the U at which r²SCAN+U meets HSE06: U in + (HSE06 − at U in) / (at U in + 1 − at U in)
element  measured from                      HSE06  at U in  at U in + 1  U (eV)
Pr       the mean of the filled O p levels  2.278  2.282    1.833        1.98

U by element, polymorph S79. The U used comes from the state before the last search, as the mean over that element's sites, and the last column is how far it moves when recalculated in that search's lowest state
element  U used (eV)  from              change (eV)
Pr       1.97         matched to HSE06  0.01

Occupation-matrix control in r²SCAN+U, polymorph S79, Pr with 2 electrons on two of the cell's three Pr ions, over which the whole cell's energy is shared, while the others start as they last ended: 38 of 38 starts converged (its two orbital bases give 37 distinct high-spin fillings), and the lowest 10 are listed.

start                        above lowest (eV an ion)  gap (eV)  moments (μB)
↑ xyz y(3x2-y2), ↓ none      0.0000                    0.43      O |m| 0.00 to 0.12 Pr |m| 1.30 to 1.91
↑ z3 y(3x2-y2), ↓ none       0.0001                    0.36      O |m| 0.00 to 0.13 Pr |m| 1.30 to 1.90
↑ xz2 y(3x2-y2), ↓ none      0.0001                    0.36      O |m| 0.00 to 0.13 Pr |m| 1.30 to 1.90
↑ y3 xyz, ↓ none             0.0001                    0.36      O |m| 0.00 to 0.13 Pr |m| 1.30 to 1.90
↑ y3 y(z2-x2), ↓ none        0.0001                    0.36      O |m| 0.00 to 0.13 Pr |m| 1.30 to 1.90
↑ y3 z3, ↓ none              0.0001                    0.36      O |m| 0.00 to 0.13 Pr |m| 1.30 to 1.90
↑ z(x2-y2) xyz, ↓ none       0.0001                    0.36      O |m| 0.00 to 0.13 Pr |m| 1.30 to 1.90
↑ y(z2-x2) z(x2-y2), ↓ none  0.0001                    0.36      O |m| 0.00 to 0.13 Pr |m| 1.30 to 1.90
↑ y3 x(y2-z2), ↓ none        0.0001                    0.36      O |m| 0.00 to 0.13 Pr |m| 1.30 to 1.90
↑ z3 z(x2-y2), ↓ none        0.0001                    0.36      O |m| 0.00 to 0.13 Pr |m| 1.30 to 1.90

Occupation-matrix control in r²SCAN+U, polymorph S79, Pr with 1 electrons on one of the cell's three Pr ions, over which the whole cell's energy is shared, while the others start as they last ended: 11 of 11 starts converged (its two orbital bases give 11 distinct high-spin fillings), and the lowest 10 are listed.

start                above lowest (eV an ion)  gap (eV)  moments (μB)
↑ x(y2-z2), ↓ none   0.0000                    0.43      O |m| 0.00 to 0.12 Pr |m| 1.30 to 1.91
↑ xyz, ↓ none        0.0002                    0.36      O |m| 0.00 to 0.13 Pr |m| 1.30 to 1.90
↑ z(x2-y2), ↓ none   0.0002                    0.36      O |m| 0.00 to 0.13 Pr |m| 1.30 to 1.90
↑ xz2, ↓ none        0.0002                    0.36      O |m| 0.00 to 0.13 Pr |m| 1.30 to 1.90
↑ y3, ↓ none         0.0002                    0.36      O |m| 0.00 to 0.13 Pr |m| 1.30 to 1.90
↑ y(3x2-y2), ↓ none  0.0003                    0.36      O |m| 0.00 to 0.13 Pr |m| 1.30 to 1.90
↑ x(x2-3y2), ↓ none  0.0005                    0.36      O |m| 0.00 to 0.13 Pr |m| 1.30 to 1.90
↑ z3, ↓ none         0.0191                    0.24      O |m| 0.00 to 0.11 Pr |m| 1.26 to 1.91
↑ x3, ↓ none         0.1493                    0.28      O |m| 0.00 to 0.14 Pr |m| 1.29 to 1.90
↑ y(z2-x2), ↓ none   0.2827                    0.28      Pr |m| 1.19 to 1.90

The routes to the ground state at that U, polymorph S79. Each is named for its start, which the run is free to leave. The fillings tried have the nominal charge's count of electrons, or one within an electron of it. Where none of them beat the state that the search began with, an element's lowest filling is that state's
route                          E (eV)         gap (eV)  moments (μB)
lowest of all                  -79459.84158   0.434     O |m| 0.00 to 0.12 Pr -1.91,+1.30,+1.86
each element's lowest filling  -79459.84099   0.356     O |m| 0.00 to 0.13 Pr +1.90,+1.30,+1.86
Our code's search              -79459.84156   0.434     O |m| 0.00 to 0.12 Pr -1.91,+1.30,+1.86
U-ramping                      not converged            none

Unlike fillings after relaxation of the cell and atoms in r²SCAN+U+D4, polymorph S79. The spin orders are calculated on filling 1
state      atoms  volume (Å³ an atom)  space group  E (eV)        gap (eV)  moments (μB)
filling 1  35     14.016               P1           -79463.04459  0.807     O |m| 0.00 to 0.12 Pr +1.91,+1.24,+1.89
filling 2  35     14.015               P1           -79463.04457  0.807     O |m| 0.00 to 0.12 Pr +1.91,+1.24,+1.89
filling 3  35     14.015               P1           -79463.04457  0.807     O |m| 0.00 to 0.12 Pr +1.91,+1.24,+1.89

The primitive cell to which the supercells and wavevectors below refer, and its spins, polymorph S79
a =   6.9519  -0.0033   0.0031  (Å; length 6.952)
b =   0.0066   7.2969   0.0118  (Å; length 7.297)
c =   0.3869   3.3081   9.6759  (Å; length 10.233)
element  fractional position   moment (μB)
Pr       0.2808 0.6146 0.2414  +1.91
Pr       0.7849 0.2859 0.3542  +1.24
Pr       0.2678 0.1265 0.2391  +1.89

The order that is called the lowest from here on, polymorph S79
uddduu in 101/010/002

Our DFT code, HSE06, polymorph S79, the lowest order, run in supercell 101/010/002
Crystal: 70 atoms, lattice volume = 981.115 Å³
Magnetization: 0.0000 μB (283.0000 up, 283.0000 down)
Absolute magnetization: 11.0987 μB (∫|ρ↑−ρ↓|, with the PAW one-centre terms)
E sigma→0 (E₀):  -158622.231414 eV

Our DFT code, HSE06, polymorph S79, a rival (uudddu in 101/010/002), run in supercell 101/010/002
Crystal: 70 atoms, lattice volume = 981.115 Å³
Magnetization: 0.0000 μB (283.0000 up, 283.0000 down)
Absolute magnetization: 11.1088 μB (∫|ρ↑−ρ↓|, with the PAW one-centre terms)
E sigma→0 (E₀):  -158622.231226 eV

That rival above the lowest order, polymorph S79. It is the closest among the orders that fit one supercell with the lowest, kept their moments before the hybrid and differ from it in the fitted pairs' alignments. The hybrid's difference is rounded to a hundredth of a meV
functional  meV a primitive cell
r²SCAN+U    0.951
HSE06       0.090
other orders that lie below that rival in r²SCAN+U and weren't run in HSE06: 4, the nearest within 0.011 meV of the lowest

No Monte Carlo for polymorph S79, as the fit doesn't determine the couplings: it misses an order that is left out by over two fifths of the rms energy
range of the orders' energies, a spin, over k_B (K): 37.7

The lowest order after its own relaxation in r²SCAN+U+D4, polymorph S79. A supercell has its own k-mesh, so this energy doesn't compare with the primitive cell's
state         atoms  volume (Å³ an atom)  space group  E (eV)         gap (eV)  moments (μB)
lowest order  70     14.017               P1           -158926.08673  0.966     Pr +1.91,-1.24,-1.89,-1.91,+1.24,+1.89



Our DFT code, the run with spin–orbit coupling, polymorph S79. Fully relativistic potentials give this energy a zero of its own.
r²SCAN+U gives a shell that isn't half full too little orbital moment, in an f shell by several times, so its orbital and total moments here are unreliable
Magnetization: |M| = 0.0000 μB,  M = (-0.0000, +0.0000, -0.0000) μB
E sigma→0 (E₀):  -158668.985918 eV
--- Hubbard shell moments (per corrected site; Tr N in electrons; μ in μ_B) ---
  shell 0 (Pr): Tr N=2.2311  μ_S=(-1.9661, +0.0001, -0.0005)  μ_L=(+0.4163, -0.0054, -0.0005)  μ=(-1.5498, -0.0054, -0.0010)
  shell 1 (Pr): Tr N=2.0610  μ_S=(+1.3346, -0.0004, -0.0002)  μ_L=(-0.2631, +0.0023, +0.0146)  μ=(+1.0715, +0.0020, +0.0143)
  shell 2 (Pr): Tr N=2.2398  μ_S=(+1.9605, +0.0000, +0.0002)  μ_L=(-0.4149, -0.0036, +0.0031)  μ=(+1.5456, -0.0036, +0.0032)
  shell 3 (Pr): Tr N=2.2311  μ_S=(+1.9661, -0.0001, +0.0005)  μ_L=(-0.4163, +0.0054, +0.0005)  μ=(+1.5498, +0.0054, +0.0010)
  shell 4 (Pr): Tr N=2.0610  μ_S=(-1.3346, +0.0004, +0.0002)  μ_L=(+0.2631, -0.0023, -0.0146)  μ=(-1.0715, -0.0020, -0.0143)
  (the other shells' lines are left out)

Our DFT code, high-frequency dielectric response in HSE06, polymorph S79
The run left the spins that it started with, so it sets no share of exact exchange, and the final method is HSE06+D4.

On the structure relaxed in HSE06+D4, polymorph S79 (70 atoms, P1, 13.764 Å³ an atom). The gaps are between the points of a coarse k-mesh, and so are upper limits
method and order          E (eV)         gap (eV)  net moment (μB)  moments (μB)
HSE06+D4, lowest order    -158637.33871  2.505     0.0              Pr +1.91,-1.10,-1.90,-1.91,+1.10,+1.90
HSE06+D4, parallel spins  -158637.33152  2.422     10.0             Pr +1.91,+1.09,+1.90,+1.91,+1.09,+1.90

The lowest order's own cell after that relaxation, and its moments over 0.3 μB, polymorph S79
a =   0.0091   7.2467   0.0129  (Å; length 7.247)
b =  -6.5141   3.2878   9.6323  (Å; length 12.084)
c =   7.2899   3.2861   9.6423  (Å; length 12.527)
element  fractional position   moment (μB)
Pr       0.6143 0.9780 0.2635  +1.91
Pr       0.2846 0.7853 0.5706  -1.10
Pr       0.1270 0.9856 0.2531  -1.90
Pr       0.6143 0.4780 0.7634  -1.91
Pr       0.2846 0.2853 0.0706  +1.10
Pr       0.1270 0.4856 0.7531  +1.90

### Limits

An order is the lowest only among the collinear ones that were tried, and on the one state of the open shells that they started from. Any temperature is for classical spins with fitted couplings. For an open f shell that isn't half filled, those leave out the shell's large anisotropy, and the temperature is no prediction.

## Molecular dynamics of La4Pr3Mo4O24, polymorph S79

Classical molecular dynamics in a learned interatomic potential, by velocity Verlet with stochastic rescaling of the velocities and of the cell, which sample the constant-temperature, constant-pressure ensemble. It asks whether the structure survives heat, where it melts, and how its atoms move. The nuclei are classical, which overstates the heat capacity and the expansion of light or stiffly bound atoms near room temperature, and understates their motion. The potential has no explicit electrons or spins. The runs last tens of picoseconds in small boxes, so surviving them shows that nothing happens quickly, and says nothing of slow decomposition.

### The box

Relaxed again in the learned potential, the cell has 35 atoms, with a = 6.914, b = 7.265 and c = 10.198 Å, α = 71.2°, β = 87.8° and γ = 89.9°. Its volume is 13.846 Å³ per atom, 0.3% less than in r²SCAN+rVV10. This is the smallest cell with its shortest edges, and all directions below refer to it.

| Atom | Element | x | y | z |
| --- | --- | --- | --- | --- |
| 1 | O | 0.9316 | 0.2525 | 0.1516 |
| 2 | O | 0.7491 | 0.5660 | 0.4346 |
| 3 | O | 0.4087 | 0.2870 | 0.8022 |
| 4 | O | 0.0038 | 0.3452 | 0.6778 |
| 5 | O | 0.2538 | 0.4423 | 0.0773 |
| 6 | O | 0.6480 | 0.6728 | 0.6419 |
| 7 | O | 0.4853 | 0.7850 | 0.0413 |
| 8 | O | 0.7905 | 0.6043 | 0.2867 |
| 9 | O | 0.3366 | 0.9275 | 0.5083 |
| 10 | O | 0.5172 | 0.1425 | 0.0626 |
| 11 | O | 0.0882 | 0.2954 | 0.3899 |
| 12 | O | 0.4818 | 0.3113 | 0.3352 |
| 13 | O | 0.7476 | 0.9492 | 0.4179 |
| 14 | O | 0.3850 | 0.9396 | 0.7926 |
| 15 | O | 0.7721 | 0.4552 | 0.9225 |
| 16 | O | 0.6685 | 0.1845 | 0.5954 |
| 17 | O | 0.3390 | 0.5705 | 0.5000 |
| 18 | O | 0.1243 | 0.5794 | 0.8269 |
| 19 | O | 0.0889 | 0.8373 | 0.3069 |
| 20 | O | 0.1612 | 0.0373 | 0.0138 |
| 21 | O | 0.4958 | 0.8412 | 0.2885 |
| 22 | O | 0.9556 | 0.6885 | 0.0521 |
| 23 | O | 0.0066 | 0.9700 | 0.6710 |
| 24 | O | 0.7587 | 0.0440 | 0.8855 |
| 25 | Mo | 0.3962 | 0.0477 | 0.9378 |
| 26 | Mo | 0.5249 | 0.7704 | 0.4805 |
| 27 | Mo | 0.9924 | 0.4917 | 0.9920 |
| 28 | Mo | 0.8536 | 0.1361 | 0.7156 |
| 29 | La | 0.0069 | 0.7160 | 0.5480 |
| 30 | La | 0.8008 | 0.9372 | 0.1444 |
| 31 | La | 0.3164 | 0.2147 | 0.5886 |
| 32 | La | 0.4614 | 0.5942 | 0.8774 |
| 33 | Pr | 0.2846 | 0.6150 | 0.2422 |
| 34 | Pr | 0.7852 | 0.2847 | 0.3570 |
| 35 | Pr | 0.2656 | 0.1260 | 0.2393 |

It was repeated 2×2×2 times, which gives 280 atoms and a box 13.8 Å wide at its narrowest. The time step was 2 fs, set by the lightest atom.

### Heating until it flows

Three independent runs began at 100 K and were heated at 20 K/ps at zero pressure, with the cell free to change size and shape. The first run's table has every element. Each row is a mean over 2 ps. An element's order is the projection of its 20 strongest Bragg amplitudes on those of the crystal at rest, Re Σ F(hkl) F₀(hkl)* / Σ |F₀(hkl)|². Vibration lowers it gently, and melting takes it to 0. Its move is the mean squared shift, in Å², of its atoms' mean positions since two rows before. The order counts as lost from where its mean over the atoms stays under 0.25, which sliding layers or turning groups can bring about too. The box flows from where every element's move stays over 1.5 Å².

| T (K) | Enthalpy (meV/atom) | V (Å³/atom) | O order | Mo order | La order | Pr order | Mean order | O move | Mo move | La move | Pr move |
| --- | --- | --- | --- | --- | --- | --- | --- | --- | --- | --- | --- |
| 120 | 0.0 | 13.919 | 0.97 | 0.99 | 0.99 | 0.99 | 0.98 | 0.00 | 0.00 | 0.00 | 0.00 |
| 160 | 11.0 | 13.927 | 0.97 | 0.99 | 0.99 | 0.99 | 0.98 | 0.00 | 0.00 | 0.00 | 0.00 |
| 200 | 20.5 | 13.981 | 0.97 | 0.99 | 0.99 | 0.99 | 0.97 | 0.00 | 0.00 | 0.00 | 0.00 |
| 240 | 32.7 | 13.999 | 0.95 | 0.98 | 0.99 | 0.99 | 0.96 | 0.00 | 0.00 | 0.00 | 0.00 |
| 280 | 42.5 | 14.016 | 0.95 | 0.98 | 0.99 | 0.99 | 0.96 | 0.00 | 0.00 | 0.00 | 0.00 |
| 320 | 52.0 | 14.052 | 0.94 | 0.98 | 0.98 | 0.98 | 0.96 | 0.01 | 0.00 | 0.00 | 0.00 |
| 360 | 63.7 | 14.043 | 0.93 | 0.98 | 0.98 | 0.98 | 0.94 | 0.01 | 0.00 | 0.00 | 0.00 |
| 400 | 78.3 | 14.080 | 0.92 | 0.97 | 0.98 | 0.98 | 0.94 | 0.01 | 0.00 | 0.00 | 0.00 |
| 440 | 86.8 | 14.062 | 0.91 | 0.97 | 0.97 | 0.98 | 0.93 | 0.02 | 0.00 | 0.01 | 0.00 |
| 480 | 98.5 | 14.029 | 0.89 | 0.97 | 0.96 | 0.98 | 0.91 | 0.06 | 0.01 | 0.01 | 0.01 |
| 520 | 105.5 | 14.113 | 0.89 | 0.97 | 0.96 | 0.98 | 0.92 | 0.04 | 0.01 | 0.01 | 0.00 |
| 560 | 116.0 | 14.190 | 0.89 | 0.96 | 0.96 | 0.98 | 0.91 | 0.05 | 0.01 | 0.01 | 0.01 |
| 600 | 126.5 | 14.151 | 0.86 | 0.96 | 0.95 | 0.97 | 0.89 | 0.02 | 0.00 | 0.00 | 0.00 |
| 640 | 135.7 | 14.154 | 0.87 | 0.96 | 0.96 | 0.97 | 0.90 | 0.04 | 0.01 | 0.01 | 0.00 |
| 680 | 146.8 | 14.159 | 0.88 | 0.96 | 0.96 | 0.97 | 0.91 | 0.03 | 0.01 | 0.01 | 0.00 |
| 720 | 164.6 | 14.203 | 0.84 | 0.95 | 0.94 | 0.97 | 0.87 | 0.02 | 0.00 | 0.00 | 0.00 |
| 760 | 178.8 | 14.261 | 0.80 | 0.95 | 0.93 | 0.96 | 0.85 | 0.12 | 0.01 | 0.02 | 0.02 |
| 800 | 189.8 | 14.254 | 0.76 | 0.94 | 0.92 | 0.95 | 0.81 | 0.10 | 0.02 | 0.03 | 0.01 |
| 840 | 195.9 | 14.185 | 0.72 | 0.94 | 0.92 | 0.95 | 0.79 | 0.14 | 0.02 | 0.03 | 0.02 |
| 880 | 195.8 | 14.270 | 0.70 | 0.94 | 0.91 | 0.93 | 0.77 | 0.21 | 0.03 | 0.03 | 0.02 |
| 920 | 222.9 | 14.326 | 0.67 | 0.93 | 0.90 | 0.92 | 0.75 | 0.13 | 0.02 | 0.04 | 0.02 |
| 960 | 229.9 | 14.256 | 0.67 | 0.93 | 0.91 | 0.93 | 0.75 | 0.07 | 0.01 | 0.02 | 0.01 |
| 1000 | 241.0 | 14.330 | 0.65 | 0.94 | 0.89 | 0.92 | 0.73 | 0.21 | 0.03 | 0.07 | 0.06 |
| 1040 | 259.8 | 14.443 | 0.69 | 0.92 | 0.89 | 0.93 | 0.76 | 0.18 | 0.03 | 0.06 | 0.05 |
| 1080 | 265.1 | 14.380 | 0.71 | 0.93 | 0.90 | 0.94 | 0.78 | 0.17 | 0.02 | 0.04 | 0.03 |
| 1120 | 274.4 | 14.414 | 0.71 | 0.93 | 0.90 | 0.94 | 0.78 | 0.17 | 0.02 | 0.03 | 0.03 |
| 1160 | 283.4 | 14.461 | 0.71 | 0.92 | 0.90 | 0.94 | 0.78 | 0.23 | 0.03 | 0.04 | 0.02 |
| 1200 | 303.6 | 14.504 | 0.69 | 0.92 | 0.89 | 0.93 | 0.76 | 0.17 | 0.03 | 0.04 | 0.02 |
| 1240 | 310.8 | 14.549 | 0.72 | 0.92 | 0.90 | 0.93 | 0.78 | 0.16 | 0.02 | 0.02 | 0.02 |
| 1280 | 305.2 | 14.473 | 0.73 | 0.92 | 0.90 | 0.93 | 0.79 | 0.27 | 0.03 | 0.03 | 0.03 |
| 1320 | 317.0 | 14.569 | 0.65 | 0.91 | 0.88 | 0.92 | 0.73 | 0.12 | 0.01 | 0.02 | 0.01 |
| 1360 | 353.1 | 14.720 | 0.65 | 0.90 | 0.85 | 0.91 | 0.72 | 0.19 | 0.01 | 0.03 | 0.02 |
| 1400 | 349.1 | 14.617 | 0.65 | 0.88 | 0.86 | 0.90 | 0.72 | 0.43 | 0.03 | 0.04 | 0.03 |
| 1440 | 379.6 | 14.734 | 0.59 | 0.85 | 0.79 | 0.86 | 0.67 | 0.52 | 0.07 | 0.11 | 0.05 |
| 1480 | 395.6 | 14.777 | 0.60 | 0.87 | 0.82 | 0.89 | 0.68 | 0.22 | 0.03 | 0.05 | 0.03 |
| 1520 | 400.4 | 14.727 | 0.59 | 0.87 | 0.82 | 0.87 | 0.67 | 0.55 | 0.08 | 0.10 | 0.07 |
| 1560 | 401.0 | 14.741 | 0.60 | 0.88 | 0.83 | 0.88 | 0.68 | 0.94 | 0.05 | 0.08 | 0.04 |
| 1600 | 408.9 | 14.839 | 0.55 | 0.86 | 0.79 | 0.87 | 0.64 | 0.90 | 0.07 | 0.09 | 0.06 |
| 1640 | 427.4 | 14.777 | 0.49 | 0.84 | 0.79 | 0.86 | 0.60 | 0.58 | 0.08 | 0.10 | 0.05 |
| 1680 | 461.4 | 14.839 | 0.50 | 0.82 | 0.77 | 0.86 | 0.60 | 0.77 | 0.09 | 0.12 | 0.07 |
| 1720 | 475.7 | 15.131 | 0.50 | 0.80 | 0.76 | 0.85 | 0.59 | 0.96 | 0.11 | 0.08 | 0.05 |
| 1760 | 492.1 | 15.039 | 0.47 | 0.81 | 0.76 | 0.82 | 0.57 | 0.78 | 0.09 | 0.09 | 0.05 |
| 1800 | 492.4 | 15.083 | 0.43 | 0.81 | 0.75 | 0.79 | 0.54 | 1.12 | 0.09 | 0.07 | 0.09 |
| 1840 | 530.0 | 15.432 | 0.40 | 0.76 | 0.72 | 0.79 | 0.51 | 1.24 | 0.17 | 0.24 | 0.11 |
| 1880 | 548.4 | 15.536 | 0.27 | 0.69 | 0.70 | 0.79 | 0.41 | 2.06 | 0.31 | 0.20 | 0.13 |
| 1920 | 545.8 | 15.277 | 0.35 | 0.74 | 0.74 | 0.80 | 0.48 | 2.28 | 0.21 | 0.20 | 0.17 |
| 1960 | 587.9 | 15.629 | 0.29 | 0.68 | 0.68 | 0.74 | 0.42 | 3.32 | 0.48 | 0.37 | 0.25 |
| 2000 | 587.2 | 15.501 | 0.25 | 0.68 | 0.66 | 0.74 | 0.39 | 3.54 | 0.37 | 0.37 | 0.22 |
| 2040 | 610.4 | 15.843 | 0.21 | 0.57 | 0.63 | 0.68 | 0.34 | 3.61 | 0.56 | 0.47 | 0.45 |
| 2080 | 616.9 | 15.964 | 0.16 | 0.48 | 0.54 | 0.68 | 0.29 | 4.59 | 1.40 | 0.76 | 0.41 |
| 2120 | 631.1 | 16.671 | 0.11 | 0.46 | 0.55 | 0.60 | 0.24 | 6.26 | 1.16 | 0.71 | 0.79 |
| 2160 | 660.3 | 16.466 | 0.17 | 0.48 | 0.46 | 0.55 | 0.27 | 5.91 | 1.71 | 1.06 | 1.39 |
| 2200 | 668.4 | 16.359 | 0.10 | 0.36 | 0.30 | 0.37 | 0.17 | 5.40 | 1.56 | 2.27 | 2.78 |
| 2240 | 700.7 | 16.869 | 0.02 | 0.17 | 0.20 | 0.16 | 0.07 | 6.10 | 2.38 | 2.00 | 3.08 |
| 2280 | 724.6 | 17.451 | 0.00 | 0.02 | 0.06 | 0.10 | 0.02 | 9.85 | 5.22 | 3.24 | 4.07 |
| 2320 | 759.2 | 18.307 | 0.00 | -0.01 | 0.03 | 0.06 | 0.01 | 11.20 | 5.61 | 6.26 | 7.57 |
| 2360 | 774.8 | 17.852 | 0.01 | -0.01 | 0.04 | 0.03 | 0.02 | 12.44 | 6.13 | 7.92 | 7.17 |
| 2400 | 775.5 | 17.219 | 0.00 | -0.03 | 0.06 | 0.06 | 0.01 | 11.08 | 6.01 | 5.85 | 5.15 |

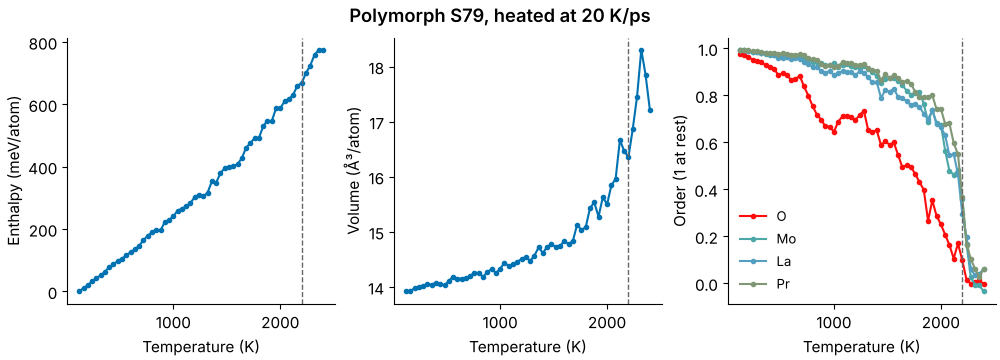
The enthalpy (from the first point), volume and each element's order as polymorph S79 is heated at 20 K/ps in the learned potential. The dashed line, at 2200 K, is where the order's mean over the atoms falls under 0.25 for good.

Heated at 20 K/ps, the crystal lost its order at about 2200 K and flowed from there. A perfect crystal with no surface superheats at this rate, so it would melt below where it flowed.

Another run, with the order's mean over the atoms, and the least move among the elements:

| T (K) | Enthalpy (meV/atom) | V (Å³/atom) | Mean order | Move |
| --- | --- | --- | --- | --- |
| 120 | 0.0 | 13.919 | 0.98 | 0.00 |
| 160 | 9.5 | 13.936 | 0.98 | 0.00 |
| 200 | 20.8 | 13.960 | 0.97 | 0.00 |
| 240 | 28.7 | 13.992 | 0.96 | 0.00 |
| 280 | 42.4 | 13.988 | 0.95 | 0.00 |
| 320 | 50.8 | 13.981 | 0.95 | 0.00 |
| 360 | 61.0 | 14.061 | 0.95 | 0.00 |
| 400 | 72.3 | 14.071 | 0.94 | 0.00 |
| 440 | 82.6 | 14.054 | 0.94 | 0.00 |
| 480 | 100.8 | 14.128 | 0.93 | 0.00 |
| 520 | 105.1 | 14.131 | 0.92 | 0.00 |
| 560 | 117.6 | 14.149 | 0.91 | 0.01 |
| 600 | 125.1 | 14.156 | 0.90 | 0.01 |
| 640 | 142.4 | 14.234 | 0.90 | 0.01 |
| 680 | 148.2 | 14.147 | 0.90 | 0.01 |
| 720 | 157.3 | 14.200 | 0.85 | 0.01 |
| 760 | 169.4 | 14.170 | 0.83 | 0.02 |
| 800 | 185.0 | 14.299 | 0.82 | 0.01 |
| 840 | 197.3 | 14.281 | 0.85 | 0.01 |
| 880 | 198.6 | 14.280 | 0.85 | 0.02 |
| 920 | 217.2 | 14.334 | 0.79 | 0.02 |
| 960 | 222.3 | 14.336 | 0.83 | 0.01 |
| 1000 | 238.8 | 14.350 | 0.83 | 0.02 |
| 1040 | 241.5 | 14.419 | 0.85 | 0.02 |
| 1080 | 267.3 | 14.461 | 0.83 | 0.01 |
| 1120 | 268.9 | 14.433 | 0.79 | 0.01 |
| 1160 | 276.0 | 14.343 | 0.80 | 0.02 |
| 1200 | 296.8 | 14.527 | 0.80 | 0.02 |
| 1240 | 308.8 | 14.509 | 0.81 | 0.02 |
| 1280 | 323.9 | 14.636 | 0.74 | 0.02 |
| 1320 | 339.9 | 14.607 | 0.73 | 0.02 |
| 1360 | 346.3 | 14.700 | 0.73 | 0.03 |
| 1400 | 364.8 | 14.638 | 0.72 | 0.03 |
| 1440 | 382.4 | 14.652 | 0.73 | 0.03 |
| 1480 | 385.8 | 14.706 | 0.67 | 0.05 |
| 1520 | 389.7 | 14.663 | 0.68 | 0.03 |
| 1560 | 405.1 | 14.839 | 0.65 | 0.04 |
| 1600 | 410.7 | 14.752 | 0.67 | 0.05 |
| 1640 | 455.4 | 14.920 | 0.63 | 0.04 |
| 1680 | 441.0 | 14.713 | 0.66 | 0.05 |
| 1720 | 444.6 | 14.857 | 0.61 | 0.05 |
| 1760 | 482.5 | 15.120 | 0.58 | 0.08 |
| 1800 | 506.3 | 15.197 | 0.54 | 0.09 |
| 1840 | 531.6 | 15.424 | 0.44 | 0.18 |
| 1880 | 545.5 | 15.568 | 0.42 | 0.29 |
| 1920 | 572.1 | 15.764 | 0.40 | 0.31 |
| 1960 | 570.4 | 15.750 | 0.35 | 0.38 |
| 2000 | 595.5 | 15.937 | 0.26 | 0.53 |
| 2040 | 607.5 | 15.868 | 0.24 | 0.56 |
| 2080 | 641.7 | 16.608 | 0.12 | 1.50 |
| 2120 | 711.9 | 17.491 | 0.05 | 2.11 |
| 2160 | 706.5 | 17.553 | 0.01 | 1.74 |
| 2200 | 725.0 | 17.311 | 0.01 | 3.52 |
| 2240 | 727.2 | 17.442 | 0.00 | 4.05 |
| 2280 | 736.7 | 18.020 | 0.01 | 3.16 |

Another run, with the order's mean over the atoms, and the least move among the elements:

| T (K) | Enthalpy (meV/atom) | V (Å³/atom) | Mean order | Move |
| --- | --- | --- | --- | --- |
| 120 | 0.0 | 13.921 | 0.98 | 0.00 |
| 160 | 10.0 | 13.923 | 0.97 | 0.00 |
| 200 | 21.0 | 13.950 | 0.97 | 0.00 |
| 240 | 29.9 | 14.006 | 0.96 | 0.00 |
| 280 | 40.4 | 13.986 | 0.96 | 0.00 |
| 320 | 52.6 | 14.025 | 0.96 | 0.00 |
| 360 | 65.0 | 14.020 | 0.95 | 0.00 |
| 400 | 75.6 | 14.021 | 0.94 | 0.00 |
| 440 | 83.4 | 14.090 | 0.94 | 0.00 |
| 480 | 98.9 | 14.120 | 0.92 | 0.00 |
| 520 | 103.9 | 14.157 | 0.92 | 0.00 |
| 560 | 115.2 | 14.128 | 0.92 | 0.00 |
| 600 | 130.4 | 14.146 | 0.91 | 0.00 |
| 640 | 139.4 | 14.223 | 0.90 | 0.00 |
| 680 | 147.0 | 14.218 | 0.90 | 0.00 |
| 720 | 160.2 | 14.152 | 0.90 | 0.00 |
| 760 | 164.9 | 14.199 | 0.89 | 0.01 |
| 800 | 186.1 | 14.291 | 0.88 | 0.00 |
| 840 | 203.5 | 14.321 | 0.87 | 0.01 |
| 880 | 207.9 | 14.276 | 0.86 | 0.01 |
| 920 | 213.6 | 14.307 | 0.87 | 0.01 |
| 960 | 224.5 | 14.233 | 0.85 | 0.01 |
| 1000 | 244.3 | 14.377 | 0.83 | 0.01 |
| 1040 | 249.3 | 14.357 | 0.81 | 0.01 |
| 1080 | 253.3 | 14.371 | 0.79 | 0.01 |
| 1120 | 270.0 | 14.426 | 0.79 | 0.01 |
| 1160 | 276.3 | 14.443 | 0.79 | 0.01 |
| 1200 | 293.9 | 14.501 | 0.78 | 0.00 |
| 1240 | 317.5 | 14.569 | 0.76 | 0.01 |
| 1280 | 336.0 | 14.568 | 0.75 | 0.01 |
| 1320 | 347.2 | 14.594 | 0.72 | 0.03 |
| 1360 | 337.3 | 14.604 | 0.74 | 0.03 |
| 1400 | 367.8 | 14.703 | 0.64 | 0.06 |
| 1440 | 379.6 | 14.685 | 0.64 | 0.05 |
| 1480 | 394.2 | 14.714 | 0.66 | 0.05 |
| 1520 | 406.7 | 14.737 | 0.64 | 0.05 |
| 1560 | 434.1 | 14.983 | 0.60 | 0.05 |
| 1600 | 448.1 | 15.026 | 0.58 | 0.04 |
| 1640 | 444.5 | 15.121 | 0.56 | 0.10 |
| 1680 | 469.9 | 15.201 | 0.52 | 0.09 |
| 1720 | 453.3 | 14.923 | 0.55 | 0.06 |
| 1760 | 487.9 | 15.062 | 0.53 | 0.17 |
| 1800 | 515.8 | 15.179 | 0.51 | 0.16 |
| 1840 | 549.8 | 15.334 | 0.45 | 0.11 |
| 1880 | 541.7 | 15.144 | 0.51 | 0.14 |
| 1920 | 553.8 | 15.429 | 0.48 | 0.21 |
| 1960 | 594.7 | 15.694 | 0.40 | 0.19 |
| 2000 | 611.9 | 16.220 | 0.29 | 0.43 |
| 2040 | 627.4 | 16.110 | 0.27 | 0.32 |
| 2080 | 623.6 | 15.913 | 0.32 | 0.27 |
| 2120 | 638.1 | 15.997 | 0.28 | 0.59 |
| 2160 | 661.7 | 16.278 | 0.20 | 0.44 |
| 2200 | 682.8 | 16.514 | 0.13 | 1.18 |
| 2240 | 697.5 | 16.977 | 0.07 | 1.70 |
| 2280 | 721.2 | 17.063 | 0.02 | 1.55 |
| 2320 | 769.7 | 17.971 | 0.02 | 4.08 |
| 2360 | 779.3 | 17.932 | 0.00 | 5.65 |
| 2400 | 784.7 | 18.116 | 0.01 | 6.29 |
| 2440 | 794.8 | 18.107 | 0.01 | 5.13 |

Read in the same way, the runs give:

| Run | Order lost (K) | Flows (K) |
| --- | --- | --- |
| 1 | 2200 | 2200 |
| 2 | 2040 | 2080 |
| 3 | 2160 | 2240 |

Over 3 independent heating runs the order was lost at 2133 ± 48 K. That error is the runs' scatter, and leaves out the potential's own. It is the standard error of the mean, or half the step between rows if that is larger.

### The crystal beside its own melt

A second copy of the box was melted, and cooled to 1560 K. That melt and the crystal were each followed there for 8 ps at zero pressure. The enthalpy is from the crystal at rest. Errors are from five blocks, and are doubled, since blocks so short are correlated.

|  | Enthalpy (meV/atom) | V (Å³/atom) |
| --- | --- | --- |
| Crystal | 461.9 ± 10.6 | 14.991 ± 0.165 |
| Melt | 525.5 ± 15.8 | 16.041 ± 0.141 |

So the heat of melting at that temperature is 525.5 − 461.9 = 64 ± 19 meV per atom, and the volume changes by 16.041/14.991 − 1 = 7%. A melt that is thick at that temperature may not have had time to settle, which those errors leave out.

A surface takes away the barrier to melting, so such a melt was stacked on a slab of the crystal 28.0 Å thick, cut across the b axis where that leaves the least dipole. That gave 840 atoms, 44.7 Å long, with two interfaces of 295 Å². Copies settled for 4 ps at each temperature and then ran for 40 ps at zero pressure. Melting takes up heat and freezing gives it out, so the enthalpy shows which side grows. The table has it in meV per atom, from the mean of each run's first three values.

| Time (ps) | 1250 K | 1410 K | 1570 K | 1720 K | 1880 K | 2040 K |
| --- | --- | --- | --- | --- | --- | --- |
| 1 | 7.6 | 4.8 | -1.1 | -3.1 | 1.1 | -16.4 |
| 3 | -5.4 | 3.8 | 0.1 | 3.7 | 4.1 | 6.9 |
| 5 | -2.2 | -8.6 | 1.1 | -0.7 | -5.1 | 9.6 |
| 7 | -14.5 | -12.4 | 7.6 | 5.3 | 17.4 | -2.4 |
| 9 | -20.4 | -6.1 | 1.6 | 14.5 | 19.7 | 12.7 |
| 11 | -11.8 | 2.0 | -4.0 | 6.4 | 25.4 | 30.4 |
| 13 | -13.9 | -2.0 | 2.7 | 3.2 | 35.3 | 14.1 |
| 15 | -9.8 | -8.2 | 1.4 | 5.0 | 19.8 | 11.0 |
| 17 | -5.6 | -15.6 | 6.5 | 15.6 | 28.9 | 25.0 |
| 19 | -16.2 | -2.8 | -4.5 | 12.5 | 29.6 | 7.6 |
| 21 | -17.9 | -2.1 | -11.0 | 29.1 | 40.7 | 5.8 |
| 23 | -18.3 | 7.1 | -13.7 | 8.8 | 42.9 | 8.2 |
| 25 | -20.6 | -17.8 | 0.6 | 17.8 | 33.8 | 26.1 |
| 27 | -18.3 | -14.7 | -10.5 | 24.4 | 23.9 | 20.9 |
| 29 | -21.7 | -6.4 | -13.6 | 40.0 | 17.6 | 19.2 |
| 31 | -13.1 | -5.9 | -3.0 | 27.9 | 30.5 | 0.7 |
| 33 | -19.7 | -4.6 | -0.4 | 36.0 | 44.2 | 14.9 |
| 35 | -23.1 | -7.0 | -5.4 | 29.5 | 40.5 | 35.4 |
| 37 | -33.1 | -7.6 | -1.5 | 36.9 | 36.5 | 24.6 |
| 39 | -31.7 | -10.2 | -3.4 | 48.5 | 33.9 | 22.8 |

The mean of the last three values, over the heat of melting of 64 meV per atom, is the run's rise, which is about the share of the box that melted between those times. It misses what melted sooner, so it can be small in a hot run whose slab has gone. Its error is from the scatter between successive values, taken 1.6 times since they are correlated. The table also gives the share of each element's atoms in the slab that ended within 1.5 Å of where they began, and the share of the melt's atoms within 0.7 Å of the crystal's lattice, carried on beyond its faces, at the start and at the end. A run melts if its rise is over 6% and over twice its error. If instead no element kept 30% of its places, its slab counts as gone, by melting while it settled, provided that a colder run melted. Otherwise it has only left its places, as sliding would do too. It grows if half the melt ends on the lattice, or if the enthalpy fell by 6% and the share on the lattice rose by 10 points, since a cold melt also gives out heat by relaxing.

| T (K) | Rise (%) | O kept (%) | Mo kept (%) | La kept (%) | Pr kept (%) | Melt on the lattice (%) | Verdict |
| --- | --- | --- | --- | --- | --- | --- | --- |
| 1250 | -46 ± 9 | 71 | 100 | 100 | 100 | 5 to 13 | steady |
| 1410 | -13 ± 12 | 58 | 95 | 97 | 94 | 6 to 6 | steady |
| 1570 | -5 ± 10 | 33 | 80 | 83 | 85 | 5 to 8 | steady |
| 1720 | 60 ± 14 | 7 | 33 | 28 | 38 | 6 to 4 | melts |
| 1880 | 58 ± 14 | 2 | 14 | 11 | 6 | 7 to 5 | melts |
| 2040 | 43 ± 19 | 2 | 0 | 2 | 4 | 4 to 5 | melts |

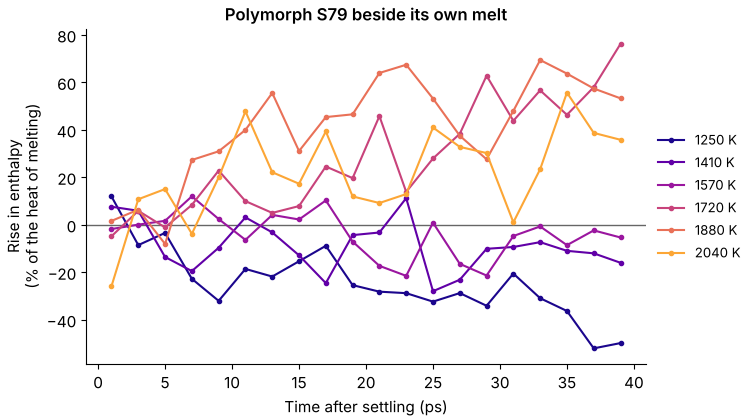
The enthalpy of a box of polymorph S79 and its melt against time, at 6 temperatures, from each run's start and as a share of the heat of melting. A rising line is melting, and a falling one is growth or a relaxing melt. A level line is a slab that neither melts nor grows, or one that has already gone.

Beside its own melt it melted from 1720 K, and at 1570 K did not clearly melt in 40 ps. It was never seen to grow, so the melting point may be well below 1720 K, and below runs in which the slab stood. A complex crystal grows far more slowly than it melts, and a slab this thin can melt a little below the bulk. This is melting to a liquid of the same composition, and a real sample may first split into other compounds, which takes longer than any of these runs.

### Runs at fixed temperatures

Independent runs began from the crystal at rest. Each settled for 10 ps and was measured for 20 ps at zero pressure, and then ran for 20 ps in its mean cell with a weak thermostat, so that the vibrations are undisturbed. The temperatures were chosen from the runs above. The enthalpy is measured from the crystal at rest, and errors are from five blocks.

| T set (K) | T found (K) | Enthalpy (meV/atom) | V (Å³/atom) | a (Å) | b (Å) | c (Å) | α (°) | β (°) | γ (°) |
| --- | --- | --- | --- | --- | --- | --- | --- | --- | --- |
| 300 | 293 | 75.3 ± 0.4 | 14.013 ± 0.011 | 6.953 ± 0.004 | 7.298 ± 0.005 | 10.223 ± 0.006 | 71.10 ± 0.05 | 88.12 ± 0.04 | 90.03 ± 0.07 |
| 625 | 636 | 168.5 ± 1.1 | 14.189 ± 0.008 | 7.005 ± 0.005 | 7.303 ± 0.001 | 10.309 ± 0.008 | 70.47 ± 0.11 | 88.08 ± 0.12 | 89.94 ± 0.10 |
| 950 | 950 | 257.9 ± 3.1 | 14.352 ± 0.019 | 7.079 ± 0.017 | 7.355 ± 0.008 | 10.357 ± 0.009 | 68.80 ± 0.29 | 87.99 ± 0.16 | 89.80 ± 0.31 |
| 1250 | 1247 | 345.4 ± 4.3 | 14.564 ± 0.022 | 7.125 ± 0.010 | 7.405 ± 0.011 | 10.337 ± 0.023 | 69.39 ± 0.36 | 88.07 ± 0.35 | 90.81 ± 0.25 |
| 1575 | 1591 | 458.4 ± 3.2 | 14.836 ± 0.021 | 7.148 ± 0.014 | 7.446 ± 0.011 | 10.474 ± 0.031 | 68.97 ± 0.23 | 87.16 ± 0.11 | 90.38 ± 0.20 |

A run that is still changing shows a drift. These are successive tenths of each measured stretch, as the enthalpy in meV per atom and V in Å³ per atom.

| Tenth | 300 K | 625 K | 950 K | 1250 K | 1575 K |
| --- | --- | --- | --- | --- | --- |
| 1 | 74.1, 13.956 | 171.7, 14.131 | 251.1, 14.287 | 334.5, 14.586 | 465.9, 14.888 |
| 2 | 73.9, 14.007 | 172.7, 14.258 | 243.1, 14.294 | 345.8, 14.564 | 457.2, 14.724 |
| 3 | 74.9, 14.009 | 167.3, 14.185 | 250.3, 14.319 | 344.3, 14.529 | 463.9, 14.802 |
| 4 | 75.5, 14.013 | 167.5, 14.218 | 260.6, 14.349 | 353.7, 14.607 | 465.6, 14.736 |
| 5 | 74.7, 14.065 | 166.3, 14.194 | 266.7, 14.407 | 349.6, 14.629 | 456.8, 14.882 |
| 6 | 77.4, 14.033 | 168.1, 14.173 | 262.8, 14.407 | 372.0, 14.639 | 435.9, 14.858 |
| 7 | 75.2, 14.025 | 167.3, 14.163 | 260.5, 14.353 | 340.4, 14.533 | 454.0, 14.768 |
| 8 | 74.9, 14.007 | 171.6, 14.159 | 260.5, 14.373 | 336.5, 14.467 | 463.6, 14.972 |
| 9 | 76.9, 14.004 | 166.9, 14.141 | 261.7, 14.378 | 329.1, 14.492 | 453.6, 14.905 |
| 10 | 75.7, 14.008 | 165.6, 14.270 | 261.7, 14.349 | 348.3, 14.597 | 467.3, 14.823 |

Straight lines were put through the runs at 300 and 625 K. They take the two coldest runs, and further ones for as long as the framework stands, no element diffuses and the relaxed frame stays within 3 meV per atom of the coldest's (below). A line's slope is Σ (T − T̄) y / Σ (T − T̄)², where T is the temperature found and Σ (T − T̄)² = 58824 K². With y = ln V, the volume's expansion is 2.148/58824 = 37 ± 3 × 10⁻⁶/K. The same for a, b and c gives 22 ± 3, 2 ± 2 and 24 ± 3 × 10⁻⁶/K. With y the enthalpy in meV, the heat capacity is 15979/58824 = 0.2716 meV/K per atom, or 3.15 ± 0.04 k. The errors are from the blocks' errors, or from the points' scatter about the line where that is larger. These are means over that range with classical nuclei, and a classical harmonic crystal has exactly 3 k.

### Whether it survives

The last frame of each run was relaxed at 0 K, cell and all. A crystal that only vibrated returns to its starting energy, one that gathered defects ends above it, and an end below it is a lower structure or distortion that this box can hold. The framework counts as standing if the order's mean over the atoms is over 0.2 and some element's is over 0.3.

| T (K) | O order | Mo order | La order | Pr order | Mean order | Relaxed energy (meV/atom) | Relaxed V (Å³/atom) | Atoms off their sites |
| --- | --- | --- | --- | --- | --- | --- | --- | --- |
| 300 | 0.94 | 0.98 | 0.98 | 0.99 | 0.95 | -1.3 | 13.884 | 0 |
| 625 | 0.84 | 0.96 | 0.95 | 0.97 | 0.88 | 0.8 | 13.822 | 20 O |
| 950 | 0.79 | 0.93 | 0.91 | 0.95 | 0.83 | 2.1 | 13.832 | 11 O |
| 1250 | 0.69 | 0.90 | 0.86 | 0.91 | 0.75 | 3.3 | 13.837 | 23 O |
| 1575 | 0.43 | 0.79 | 0.78 | 0.82 | 0.55 | 28.4 | 13.834 | 69 O, 7 Mo, 5 La, 1 Pr |

The framework stood for 50 ps at 300, 625, 950, 1250 and 1575 K. That from 300 K ended 1.3 meV per atom below the starting structure, with every atom near a starting site. That from 1575 K ended 28.4 meV per atom above the starting structure, with 82 atoms more than 0.7 Å from any starting site of their element, and 625, 950 and 1250 K gave a higher state too. O diffused through the standing framework at 1575 K, with D = 2.6 × 10⁻⁶ cm²/s at 1575 K. O changed place at 1250 K without travelling far, whether by hops, by groups that turn or by a part that slid.

### Thermal motion

The atoms' paths were followed over the last 40 ps of each run.

The mean squared displacement of O, in Å²:

| Time (ps) | 300 K | 625 K | 950 K | 1250 K | 1575 K |
| --- | --- | --- | --- | --- | --- |
| 0.05 | 0.043 | 0.095 | 0.148 | 0.197 | 0.260 |
| 0.10 | 0.058 | 0.135 | 0.219 | 0.304 | 0.416 |
| 0.15 | 0.067 | 0.158 | 0.260 | 0.369 | 0.528 |
| 0.25 | 0.071 | 0.173 | 0.287 | 0.416 | 0.645 |
| 0.45 | 0.071 | 0.180 | 0.295 | 0.449 | 0.784 |
| 0.75 | 0.072 | 0.189 | 0.305 | 0.479 | 0.914 |
| 1.35 | 0.070 | 0.198 | 0.328 | 0.524 | 1.140 |
| 2.30 | 0.071 | 0.210 | 0.353 | 0.579 | 1.435 |
| 4.00 | 0.070 | 0.224 | 0.379 | 0.645 | 1.827 |
| 6.00 | 0.071 | 0.228 | 0.416 | 0.725 | 2.145 |
| 8.00 | 0.066 | 0.234 | 0.428 | 0.774 | 2.520 |
| 10.00 | 0.070 | 0.247 | 0.445 | 0.807 | 2.894 |
| 12.00 | 0.071 | 0.252 | 0.473 | 0.871 | 3.099 |
| 14.00 | 0.075 | 0.257 | 0.503 | 0.909 | 3.407 |
| 16.00 | 0.069 | 0.218 | 0.519 | 0.896 | 3.740 |

The mean squared displacement of Mo, in Å²:

| Time (ps) | 300 K | 625 K | 950 K | 1250 K | 1575 K |
| --- | --- | --- | --- | --- | --- |
| 0.05 | 0.012 | 0.026 | 0.039 | 0.051 | 0.067 |
| 0.10 | 0.027 | 0.060 | 0.092 | 0.122 | 0.163 |
| 0.15 | 0.034 | 0.079 | 0.126 | 0.170 | 0.235 |
| 0.25 | 0.036 | 0.087 | 0.142 | 0.197 | 0.293 |
| 0.45 | 0.030 | 0.078 | 0.129 | 0.190 | 0.323 |
| 0.75 | 0.031 | 0.077 | 0.125 | 0.184 | 0.329 |
| 1.35 | 0.030 | 0.077 | 0.128 | 0.189 | 0.352 |
| 2.30 | 0.030 | 0.079 | 0.132 | 0.193 | 0.380 |
| 4.00 | 0.030 | 0.083 | 0.137 | 0.196 | 0.404 |
| 6.00 | 0.030 | 0.082 | 0.141 | 0.203 | 0.414 |
| 8.00 | 0.029 | 0.082 | 0.138 | 0.207 | 0.426 |
| 10.00 | 0.031 | 0.083 | 0.138 | 0.200 | 0.438 |
| 12.00 | 0.031 | 0.090 | 0.137 | 0.192 | 0.413 |
| 14.00 | 0.032 | 0.084 | 0.139 | 0.222 | 0.422 |
| 16.00 | 0.031 | 0.079 | 0.137 | 0.205 | 0.472 |

The mean squared displacement of La, in Å²:

| Time (ps) | 300 K | 625 K | 950 K | 1250 K | 1575 K |
| --- | --- | --- | --- | --- | --- |
| 0.05 | 0.012 | 0.025 | 0.038 | 0.051 | 0.066 |
| 0.10 | 0.031 | 0.072 | 0.111 | 0.149 | 0.195 |
| 0.15 | 0.042 | 0.103 | 0.165 | 0.227 | 0.305 |
| 0.25 | 0.040 | 0.112 | 0.193 | 0.282 | 0.400 |
| 0.45 | 0.034 | 0.099 | 0.177 | 0.272 | 0.412 |
| 0.75 | 0.035 | 0.095 | 0.171 | 0.263 | 0.412 |
| 1.35 | 0.033 | 0.096 | 0.177 | 0.270 | 0.431 |
| 2.30 | 0.034 | 0.101 | 0.183 | 0.270 | 0.452 |
| 4.00 | 0.034 | 0.106 | 0.186 | 0.272 | 0.480 |
| 6.00 | 0.034 | 0.101 | 0.193 | 0.280 | 0.500 |
| 8.00 | 0.033 | 0.105 | 0.185 | 0.286 | 0.488 |
| 10.00 | 0.035 | 0.105 | 0.196 | 0.273 | 0.501 |
| 12.00 | 0.034 | 0.109 | 0.184 | 0.275 | 0.508 |
| 14.00 | 0.034 | 0.107 | 0.198 | 0.316 | 0.508 |
| 16.00 | 0.033 | 0.102 | 0.197 | 0.297 | 0.497 |

The mean squared displacement of Pr, in Å²:

| Time (ps) | 300 K | 625 K | 950 K | 1250 K | 1575 K |
| --- | --- | --- | --- | --- | --- |
| 0.05 | 0.011 | 0.024 | 0.037 | 0.048 | 0.061 |
| 0.10 | 0.028 | 0.063 | 0.099 | 0.132 | 0.172 |
| 0.15 | 0.037 | 0.086 | 0.138 | 0.189 | 0.256 |
| 0.25 | 0.035 | 0.088 | 0.147 | 0.212 | 0.325 |
| 0.45 | 0.030 | 0.078 | 0.129 | 0.190 | 0.334 |
| 0.75 | 0.031 | 0.078 | 0.127 | 0.190 | 0.333 |
| 1.35 | 0.030 | 0.076 | 0.133 | 0.193 | 0.348 |
| 2.30 | 0.029 | 0.079 | 0.138 | 0.202 | 0.353 |
| 4.00 | 0.030 | 0.083 | 0.134 | 0.203 | 0.377 |
| 6.00 | 0.031 | 0.077 | 0.140 | 0.215 | 0.396 |
| 8.00 | 0.029 | 0.082 | 0.135 | 0.217 | 0.380 |
| 10.00 | 0.029 | 0.082 | 0.143 | 0.200 | 0.409 |
| 12.00 | 0.031 | 0.076 | 0.148 | 0.228 | 0.382 |
| 14.00 | 0.031 | 0.083 | 0.144 | 0.228 | 0.378 |
| 16.00 | 0.028 | 0.087 | 0.131 | 0.207 | 0.406 |

U is the variance of an atom's position along one direction, for the atoms that kept to one site, with their mean position over each picosecond within 1 Å of it, and B = 8π²U is the thermal factor that diffraction would measure. Their errors are from the scatter among copies of one site, and from how far the run was off its temperature, and are doubled, since the copies don't move independently. The counts and the furthest move compare an atom's mean position in the last picosecond with that in the first, so they leave out vibration and fast turning. D is a sixth of the slope of the mean squared displacement, between a tenth and four tenths of the run. It is resolved if it's over three times its error, from resampling the atoms, and ten atoms went beyond 2 Å, or if it's over twice its error and five went beyond 6 Å. The element then diffuses if two went beyond 6 Å, and otherwise D is an upper limit. Short of that, it changes place if any atom went beyond 2 Å, and strays if over a quarter of its atoms didn't keep to one site. Otherwise it vibrates, off its site if half its atoms ended over 0.5 Å from any.

| T (K) | Element | Atoms | Kept one site | Median from a site (Å) | U (Å²) | B (Å²) | Over 2 Å | Over 6 Å | Furthest (Å) | D (cm²/s) | Verdict |
| --- | --- | --- | --- | --- | --- | --- | --- | --- | --- | --- | --- |
| 300 | O | 192 | 192 | 0.06 | 0.0116 ± 0.0008 | 0.92 ± 0.06 | 0 | 0 | 0.4 | not resolved | vibrates |
| 300 | Mo | 32 | 32 | 0.04 | 0.0050 ± 0.0003 | 0.40 ± 0.02 | 0 | 0 | 0.1 | not resolved | vibrates |
| 300 | La | 32 | 32 | 0.05 | 0.0056 ± 0.0003 | 0.44 ± 0.03 | 0 | 0 | 0.1 | not resolved | vibrates |
| 300 | Pr | 24 | 24 | 0.03 | 0.0049 ± 0.0004 | 0.39 ± 0.03 | 0 | 0 | 0.1 | not resolved | vibrates |
| 625 | O | 192 | 172 | 0.18 | 0.0307 ± 0.0013 | 2.42 ± 0.10 | 0 | 0 | 1.5 | not resolved | vibrates |
| 625 | Mo | 32 | 32 | 0.10 | 0.0137 ± 0.0006 | 1.08 ± 0.05 | 0 | 0 | 0.4 | not resolved | vibrates |
| 625 | La | 32 | 32 | 0.11 | 0.0172 ± 0.0008 | 1.36 ± 0.06 | 0 | 0 | 0.4 | not resolved | vibrates |
| 625 | Pr | 24 | 24 | 0.10 | 0.0135 ± 0.0006 | 1.06 ± 0.05 | 0 | 0 | 0.2 | not resolved | vibrates |
| 950 | O | 192 | 152 | 0.20 | 0.0521 ± 0.0020 | 4.11 ± 0.16 | 1 | 0 | 2.2 | not resolved | changes place |
| 950 | Mo | 32 | 32 | 0.11 | 0.0236 ± 0.0007 | 1.86 ± 0.06 | 0 | 0 | 0.4 | not resolved | vibrates |
| 950 | La | 32 | 32 | 0.12 | 0.0322 ± 0.0011 | 2.54 ± 0.08 | 0 | 0 | 0.4 | not resolved | vibrates |
| 950 | Pr | 24 | 24 | 0.13 | 0.0246 ± 0.0014 | 1.94 ± 0.11 | 0 | 0 | 0.5 | not resolved | vibrates |
| 1250 | O | 192 | 124 | 0.23 | 0.0682 ± 0.0014 | 5.39 ± 0.11 | 13 | 1 | 6.6 | at most 3.63e-7 ± 9.95e-8 | changes place |
| 1250 | Mo | 32 | 32 | 0.15 | 0.0334 ± 0.0016 | 2.64 ± 0.13 | 0 | 0 | 0.4 | not resolved | vibrates |
| 1250 | La | 32 | 32 | 0.20 | 0.0468 ± 0.0022 | 3.70 ± 0.17 | 0 | 0 | 0.5 | not resolved | vibrates |
| 1250 | Pr | 24 | 24 | 0.16 | 0.0347 ± 0.0014 | 2.74 ± 0.11 | 0 | 0 | 0.6 | not resolved | vibrates |
| 1575 | O | 192 | 30 | 0.46 | 0.1049 ± 0.0047 | 8.28 ± 0.37 | 102 | 2 | 8.6 | 2.63e-6 ± 2.65e-7 | diffuses |
| 1575 | Mo | 32 | 27 | 0.31 | 0.0663 ± 0.0043 | 5.24 ± 0.34 | 0 | 0 | 1.3 | not resolved | vibrates |
| 1575 | La | 32 | 31 | 0.35 | 0.0812 ± 0.0031 | 6.41 ± 0.24 | 0 | 0 | 0.8 | not resolved | vibrates |
| 1575 | Pr | 24 | 23 | 0.28 | 0.0640 ± 0.0032 | 5.05 ± 0.26 | 0 | 0 | 0.8 | not resolved | vibrates |

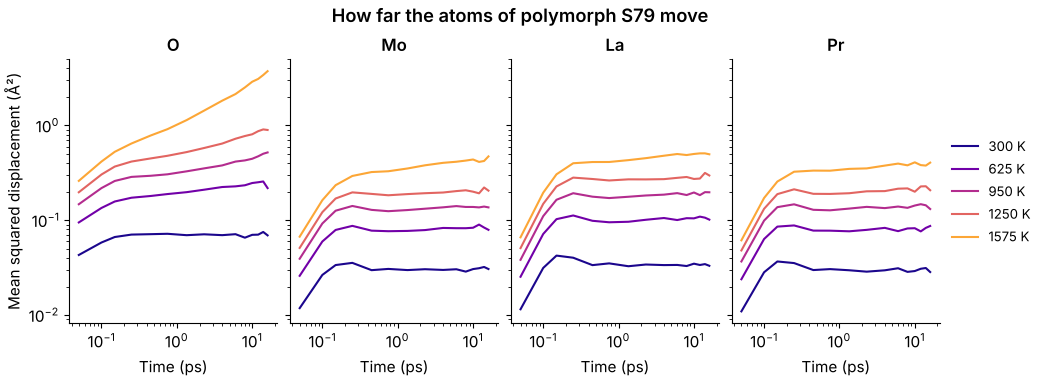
Each element's mean squared displacement against time in polymorph S79, with no defects put in. A level line is bounded motion, such as vibration or a group's turning, and one that keeps rising is hopping, diffusion or the sliding of layers or chains.

### Radial distributions

g(r) is the density of one element's atoms at a distance r from another's, over their mean density. It was gathered in the mean cell in steps of 0.05 Å, and is printed in steps of 0.1 Å from the first that isn't empty.

At 300 K:

| r (Å) | O–O | O–Mo | O–La | O–Pr | Mo–Mo | Mo–La | Mo–Pr | La–La | La–Pr | Pr–Pr |
| --- | --- | --- | --- | --- | --- | --- | --- | --- | --- | --- |
| 1.35 | 0.01 | 0 | 0 | 0 | 0 | 0 | 0 | 0 | 0 | 0 |
| 1.45 | 0.51 | 0 | 0 | 0 | 0 | 0 | 0 | 0 | 0 | 0 |
| 1.55 | 0.11 | 0 | 0 | 0 | 0 | 0 | 0 | 0 | 0 | 0 |
| 1.65 | 0 | 0.18 | 0 | 0 | 0 | 0 | 0 | 0 | 0 | 0 |
| 1.75 | 0 | 10.05 | 0 | 0 | 0 | 0 | 0 | 0 | 0 | 0 |
| 1.85 | 0 | 7.19 | 0 | 0 | 0 | 0 | 0 | 0 | 0 | 0 |
| 1.95 | 0 | 3.61 | 0 | 0.09 | 0 | 0 | 0 | 0 | 0 | 0 |
| 2.05 | 0 | 1.48 | 0 | 0.79 | 0 | 0 | 0 | 0 | 0 | 0 |
| 2.15 | 0 | 0.44 | 0 | 1.28 | 0 | 0 | 0 | 0 | 0 | 0 |
| 2.25 | 0 | 0.36 | 0.37 | 2.43 | 0 | 0 | 0 | 0 | 0 | 0 |
| 2.35 | 0.04 | 0.22 | 2.77 | 5.13 | 0 | 0 | 0 | 0 | 0 | 0 |
| 2.45 | 0.38 | 0.16 | 5.84 | 5.20 | 0 | 0 | 0 | 0 | 0 | 0 |
| 2.55 | 1.37 | 0.19 | 5.72 | 3.14 | 0 | 0 | 0 | 0 | 0 | 0 |
| 2.65 | 2.08 | 0.15 | 3.47 | 1.67 | 0 | 0 | 0 | 0 | 0 | 0 |
| 2.75 | 2.34 | 0.09 | 1.88 | 0.99 | 0 | 0 | 0 | 0 | 0 | 0 |
| 2.85 | 2.68 | 0.04 | 1.02 | 0.48 | 0 | 0 | 0 | 0 | 0 | 0 |
| 2.95 | 2.61 | 0.05 | 0.51 | 0.36 | 0 | 0 | 0 | 0 | 0 | 0 |
| 3.05 | 1.92 | 0.12 | 0.21 | 0.16 | 0 | 0 | 0 | 0 | 0 | 0 |
| 3.15 | 1.41 | 0.17 | 0.17 | 0.20 | 0 | 0.01 | 0.01 | 0 | 0 | 0 |
| 3.25 | 1.06 | 0.20 | 0.24 | 0.22 | 0 | 0.28 | 0.14 | 0 | 0 | 0 |
| 3.35 | 0.81 | 0.34 | 0.32 | 0.27 | 0 | 2.75 | 1.75 | 0 | 0 | 0.02 |
| 3.45 | 0.68 | 0.71 | 0.21 | 0.31 | 0.01 | 5.49 | 5.14 | 0 | 0 | 0.92 |
| 3.55 | 0.70 | 1.07 | 0.17 | 0.41 | 0.03 | 3.29 | 5.66 | 0 | 0.04 | 3.69 |
| 3.65 | 0.83 | 1.13 | 0.17 | 0.51 | 0.38 | 2.68 | 3.67 | 0 | 0.62 | 4.54 |
| 3.75 | 0.80 | 1.22 | 0.33 | 0.66 | 1.36 | 2.38 | 2.57 | 0 | 3.80 | 5.47 |
| 3.85 | 0.69 | 1.25 | 0.48 | 0.87 | 1.16 | 2.28 | 1.53 | 0.03 | 6.64 | 3.78 |
| 3.95 | 0.62 | 1.34 | 0.60 | 1.27 | 0.39 | 3.29 | 1.34 | 0.16 | 5.30 | 1.42 |
| 4.05 | 0.61 | 1.63 | 0.67 | 1.42 | 0.04 | 4.67 | 0.57 | 1.01 | 2.99 | 3.53 |
| 4.15 | 0.61 | 1.75 | 0.82 | 1.12 | 0.09 | 3.74 | 0.07 | 2.22 | 2.77 | 5.86 |
| 4.25 | 0.69 | 1.71 | 0.95 | 0.74 | 0.69 | 1.78 | 0 | 2.06 | 2.64 | 3.52 |
| 4.35 | 0.78 | 1.31 | 1.13 | 0.73 | 1.78 | 0.75 | 0.09 | 1.77 | 2.45 | 1.07 |
| 4.45 | 0.91 | 0.98 | 1.18 | 0.93 | 2.13 | 0.70 | 0.65 | 1.65 | 2.14 | 0.21 |
| 4.55 | 1.03 | 0.83 | 1.28 | 1.10 | 1.90 | 0.82 | 0.70 | 1.51 | 1.66 | 0.02 |
| 4.65 | 1.10 | 0.91 | 1.38 | 1.23 | 2.00 | 0.71 | 0.15 | 1.68 | 0.40 | 0 |
| 4.75 | 1.08 | 1.03 | 1.57 | 1.28 | 2.81 | 0.33 | 0.01 | 2.23 | 0.03 | 0 |
| 4.85 | 1.06 | 1.03 | 1.82 | 1.35 | 1.89 | 0.23 | 0 | 2.35 | 0 | 0 |
| 4.95 | 1.07 | 0.87 | 1.82 | 1.26 | 0.97 | 0.33 | 0 | 1.60 | 0.02 | 0 |
| 5.05 | 1.12 | 0.64 | 1.52 | 1.28 | 0.84 | 0.28 | 0 | 0.61 | 0.09 | 0 |
| 5.15 | 1.13 | 0.46 | 1.32 | 1.27 | 0.53 | 0.12 | 0 | 0.37 | 0.22 | 0 |
| 5.25 | 1.17 | 0.43 | 1.11 | 0.98 | 0.61 | 0.04 | 0 | 0.38 | 0.33 | 0 |
| 5.35 | 1.21 | 0.57 | 0.94 | 0.82 | 1.14 | 0.04 | 0.08 | 0.47 | 0.34 | 0 |
| 5.45 | 1.23 | 0.75 | 0.85 | 0.92 | 1.21 | 0.20 | 0.33 | 0.35 | 0.12 | 0 |
| 5.55 | 1.19 | 0.94 | 0.74 | 1.14 | 0.81 | 0.41 | 0.87 | 0.15 | 0.05 | 0 |
| 5.65 | 1.16 | 1.23 | 0.67 | 1.18 | 1.20 | 0.48 | 1.15 | 0.04 | 0 | 0 |
| 5.75 | 1.07 | 1.51 | 0.69 | 1.10 | 1.55 | 0.47 | 1.44 | 0.10 | 0 | 0 |
| 5.85 | 0.92 | 1.53 | 0.78 | 0.93 | 1.16 | 0.72 | 1.67 | 0.36 | 0.05 | 0 |
| 5.95 | 0.83 | 1.44 | 0.86 | 1.01 | 0.99 | 1.06 | 1.29 | 0.84 | 0.09 | 0 |

At 625 K:

| r (Å) | O–O | O–Mo | O–La | O–Pr | Mo–Mo | Mo–La | Mo–Pr | La–La | La–Pr | Pr–Pr |
| --- | --- | --- | --- | --- | --- | --- | --- | --- | --- | --- |
| 1.35 | 0.05 | 0 | 0 | 0 | 0 | 0 | 0 | 0 | 0 | 0 |
| 1.45 | 0.38 | 0 | 0 | 0 | 0 | 0 | 0 | 0 | 0 | 0 |
| 1.55 | 0.19 | 0 | 0 | 0 | 0 | 0 | 0 | 0 | 0 | 0 |
| 1.65 | 0.02 | 0.72 | 0 | 0 | 0 | 0 | 0 | 0 | 0 | 0 |
| 1.75 | 0 | 9.16 | 0 | 0 | 0 | 0 | 0 | 0 | 0 | 0 |
| 1.85 | 0 | 7.63 | 0 | 0 | 0 | 0 | 0 | 0 | 0 | 0 |
| 1.95 | 0 | 3.53 | 0 | 0.30 | 0 | 0 | 0 | 0 | 0 | 0 |
| 2.05 | 0 | 1.51 | 0 | 0.76 | 0 | 0 | 0 | 0 | 0 | 0 |
| 2.15 | 0 | 0.61 | 0.11 | 1.36 | 0 | 0 | 0 | 0 | 0 | 0 |
| 2.25 | 0.02 | 0.34 | 0.88 | 2.89 | 0 | 0 | 0 | 0 | 0 | 0 |
| 2.35 | 0.13 | 0.21 | 2.95 | 4.46 | 0 | 0 | 0 | 0 | 0 | 0 |
| 2.45 | 0.53 | 0.16 | 4.84 | 4.51 | 0 | 0 | 0 | 0 | 0 | 0 |
| 2.55 | 1.31 | 0.14 | 4.81 | 3.05 | 0 | 0 | 0 | 0 | 0 | 0 |
| 2.65 | 2.04 | 0.12 | 3.51 | 1.96 | 0 | 0 | 0 | 0 | 0 | 0 |
| 2.75 | 2.35 | 0.08 | 2.09 | 1.18 | 0 | 0 | 0 | 0 | 0 | 0 |
| 2.85 | 2.48 | 0.12 | 1.32 | 0.65 | 0 | 0 | 0 | 0 | 0 | 0 |
| 2.95 | 2.30 | 0.10 | 0.76 | 0.52 | 0 | 0 | 0 | 0 | 0 | 0 |
| 3.05 | 1.92 | 0.14 | 0.52 | 0.32 | 0 | 0 | 0 | 0 | 0 | 0 |
| 3.15 | 1.44 | 0.20 | 0.34 | 0.29 | 0 | 0.02 | 0.02 | 0 | 0 | 0 |
| 3.25 | 1.12 | 0.25 | 0.27 | 0.24 | 0 | 0.54 | 0.33 | 0 | 0 | 0 |
| 3.35 | 0.92 | 0.41 | 0.25 | 0.25 | 0 | 2.26 | 1.96 | 0 | 0 | 0.31 |
| 3.45 | 0.78 | 0.62 | 0.23 | 0.32 | 0.01 | 4.32 | 4.36 | 0 | 0.03 | 1.41 |
| 3.55 | 0.79 | 0.83 | 0.21 | 0.34 | 0.11 | 4.05 | 5.29 | 0 | 0.19 | 3.22 |
| 3.65 | 0.81 | 1.07 | 0.22 | 0.45 | 0.49 | 2.84 | 4.16 | 0 | 1.12 | 4.38 |
| 3.75 | 0.79 | 1.21 | 0.29 | 0.58 | 0.90 | 2.70 | 2.38 | 0.03 | 2.99 | 4.36 |
| 3.85 | 0.70 | 1.26 | 0.40 | 0.82 | 0.91 | 2.45 | 1.61 | 0.12 | 4.86 | 3.96 |
| 3.95 | 0.63 | 1.43 | 0.53 | 1.05 | 0.60 | 3.62 | 1.28 | 0.36 | 5.65 | 2.84 |
| 4.05 | 0.62 | 1.54 | 0.65 | 1.21 | 0.43 | 4.14 | 0.80 | 1.01 | 4.35 | 3.74 |
| 4.15 | 0.63 | 1.62 | 0.85 | 1.24 | 0.34 | 3.27 | 0.29 | 1.74 | 3.14 | 3.59 |
| 4.25 | 0.69 | 1.55 | 1.02 | 0.99 | 0.57 | 2.05 | 0.07 | 1.91 | 2.49 | 3.46 |
| 4.35 | 0.76 | 1.40 | 1.09 | 0.90 | 1.11 | 1.02 | 0.27 | 1.91 | 2.29 | 1.64 |
| 4.45 | 0.87 | 1.19 | 1.18 | 0.91 | 1.54 | 0.67 | 0.45 | 1.72 | 1.97 | 0.90 |
| 4.55 | 0.99 | 1.10 | 1.30 | 1.09 | 2.27 | 0.75 | 0.49 | 1.63 | 1.35 | 0.28 |
| 4.65 | 1.08 | 0.99 | 1.41 | 1.22 | 2.50 | 0.64 | 0.23 | 1.67 | 0.81 | 0.12 |
| 4.75 | 1.11 | 1.01 | 1.57 | 1.24 | 2.39 | 0.51 | 0.13 | 1.82 | 0.30 | 0.02 |
| 4.85 | 1.10 | 0.88 | 1.59 | 1.26 | 2.08 | 0.44 | 0.03 | 1.61 | 0.11 | 0.01 |
| 4.95 | 1.06 | 0.80 | 1.62 | 1.21 | 1.36 | 0.32 | 0.01 | 1.72 | 0.10 | 0 |
| 5.05 | 1.09 | 0.62 | 1.50 | 1.20 | 0.91 | 0.23 | 0 | 1.15 | 0.13 | 0 |
| 5.15 | 1.11 | 0.59 | 1.34 | 1.15 | 0.64 | 0.16 | 0.01 | 0.90 | 0.18 | 0 |
| 5.25 | 1.16 | 0.54 | 1.19 | 1.03 | 0.61 | 0.11 | 0.04 | 0.56 | 0.27 | 0 |
| 5.35 | 1.18 | 0.55 | 1.02 | 0.96 | 0.88 | 0.09 | 0.16 | 0.32 | 0.23 | 0 |
| 5.45 | 1.23 | 0.71 | 0.87 | 0.96 | 1.09 | 0.16 | 0.33 | 0.29 | 0.13 | 0 |
| 5.55 | 1.18 | 0.90 | 0.80 | 1.07 | 1.14 | 0.29 | 0.69 | 0.12 | 0.08 | 0 |
| 5.65 | 1.11 | 1.14 | 0.73 | 1.12 | 1.25 | 0.50 | 1.04 | 0.14 | 0.04 | 0 |
| 5.75 | 1.07 | 1.31 | 0.74 | 1.13 | 1.27 | 0.57 | 1.28 | 0.21 | 0.03 | 0 |
| 5.85 | 0.98 | 1.48 | 0.78 | 1.07 | 1.21 | 0.69 | 1.33 | 0.31 | 0.05 | 0.01 |
| 5.95 | 0.91 | 1.51 | 0.89 | 1.01 | 1.01 | 0.83 | 1.31 | 0.60 | 0.09 | 0.02 |

At 950 K:

| r (Å) | O–O | O–Mo | O–La | O–Pr | Mo–Mo | Mo–La | Mo–Pr | La–La | La–Pr | Pr–Pr |
| --- | --- | --- | --- | --- | --- | --- | --- | --- | --- | --- |
| 1.25 | 0.01 | 0 | 0 | 0 | 0 | 0 | 0 | 0 | 0 | 0 |
| 1.35 | 0.08 | 0 | 0 | 0 | 0 | 0 | 0 | 0 | 0 | 0 |
| 1.45 | 0.33 | 0 | 0 | 0 | 0 | 0 | 0 | 0 | 0 | 0 |
| 1.55 | 0.19 | 0 | 0 | 0 | 0 | 0 | 0 | 0 | 0 | 0 |
| 1.65 | 0.02 | 1.04 | 0 | 0 | 0 | 0 | 0 | 0 | 0 | 0 |
| 1.75 | 0 | 8.85 | 0 | 0 | 0 | 0 | 0 | 0 | 0 | 0 |
| 1.85 | 0 | 7.79 | 0 | 0.04 | 0 | 0 | 0 | 0 | 0 | 0 |
| 1.95 | 0 | 3.42 | 0 | 0.35 | 0 | 0 | 0 | 0 | 0 | 0 |
| 2.05 | 0 | 1.40 | 0.02 | 0.66 | 0 | 0 | 0 | 0 | 0 | 0 |
| 2.15 | 0.01 | 0.69 | 0.29 | 1.51 | 0 | 0 | 0 | 0 | 0 | 0 |
| 2.25 | 0.04 | 0.38 | 1.26 | 3.13 | 0 | 0 | 0 | 0 | 0 | 0 |
| 2.35 | 0.19 | 0.23 | 2.87 | 4.27 | 0 | 0 | 0 | 0 | 0 | 0 |
| 2.45 | 0.67 | 0.18 | 4.13 | 3.84 | 0 | 0 | 0 | 0 | 0 | 0 |
| 2.55 | 1.39 | 0.14 | 4.30 | 2.97 | 0 | 0 | 0 | 0 | 0 | 0 |
| 2.65 | 1.93 | 0.13 | 3.37 | 2.09 | 0 | 0 | 0 | 0 | 0 | 0 |
| 2.75 | 2.32 | 0.11 | 2.25 | 1.33 | 0 | 0 | 0 | 0 | 0 | 0 |
| 2.85 | 2.29 | 0.10 | 1.49 | 0.88 | 0 | 0 | 0 | 0 | 0 | 0 |
| 2.95 | 2.16 | 0.14 | 0.95 | 0.62 | 0 | 0 | 0 | 0 | 0 | 0 |
| 3.05 | 1.75 | 0.15 | 0.66 | 0.43 | 0 | 0 | 0.01 | 0 | 0 | 0 |
| 3.15 | 1.49 | 0.21 | 0.50 | 0.35 | 0 | 0.14 | 0.10 | 0 | 0 | 0.02 |
| 3.25 | 1.18 | 0.31 | 0.38 | 0.32 | 0 | 0.65 | 0.49 | 0 | 0.01 | 0.19 |
| 3.35 | 0.98 | 0.45 | 0.31 | 0.31 | 0.02 | 2.05 | 2.27 | 0 | 0.05 | 0.37 |
| 3.45 | 0.85 | 0.58 | 0.27 | 0.33 | 0.04 | 3.65 | 4.01 | 0 | 0.17 | 1.79 |
| 3.55 | 0.82 | 0.80 | 0.24 | 0.35 | 0.24 | 4.00 | 4.59 | 0 | 0.46 | 2.43 |
| 3.65 | 0.82 | 0.91 | 0.25 | 0.38 | 0.46 | 3.18 | 4.13 | 0.02 | 1.41 | 3.91 |
| 3.75 | 0.77 | 1.09 | 0.31 | 0.54 | 0.60 | 2.77 | 2.78 | 0.04 | 2.94 | 3.99 |
| 3.85 | 0.72 | 1.26 | 0.37 | 0.73 | 0.73 | 2.72 | 1.67 | 0.30 | 4.32 | 4.12 |
| 3.95 | 0.68 | 1.41 | 0.53 | 0.89 | 0.61 | 3.34 | 0.96 | 0.59 | 4.65 | 3.34 |
| 4.05 | 0.66 | 1.49 | 0.64 | 1.04 | 0.53 | 3.71 | 0.85 | 0.95 | 4.17 | 3.60 |
| 4.15 | 0.65 | 1.53 | 0.79 | 1.16 | 0.49 | 3.21 | 0.47 | 1.67 | 3.63 | 3.34 |
| 4.25 | 0.70 | 1.55 | 0.92 | 1.12 | 0.50 | 2.21 | 0.37 | 1.95 | 2.70 | 3.22 |
| 4.35 | 0.78 | 1.45 | 1.05 | 1.01 | 1.05 | 1.38 | 0.34 | 1.86 | 2.28 | 1.94 |
| 4.45 | 0.84 | 1.33 | 1.17 | 1.02 | 1.50 | 0.92 | 0.37 | 1.68 | 1.72 | 0.99 |
| 4.55 | 0.95 | 1.24 | 1.31 | 1.00 | 1.88 | 0.65 | 0.38 | 1.78 | 1.17 | 0.61 |
| 4.65 | 1.02 | 1.14 | 1.42 | 1.08 | 2.39 | 0.54 | 0.27 | 1.62 | 0.95 | 0.25 |
| 4.75 | 1.10 | 0.98 | 1.51 | 1.19 | 2.22 | 0.55 | 0.16 | 1.58 | 0.64 | 0.08 |
| 4.85 | 1.10 | 0.88 | 1.55 | 1.27 | 2.02 | 0.43 | 0.04 | 1.52 | 0.38 | 0.06 |
| 4.95 | 1.12 | 0.76 | 1.52 | 1.20 | 1.67 | 0.37 | 0.03 | 1.28 | 0.26 | 0.02 |
| 5.05 | 1.10 | 0.68 | 1.41 | 1.24 | 1.20 | 0.26 | 0.03 | 1.05 | 0.22 | 0.01 |
| 5.15 | 1.13 | 0.62 | 1.28 | 1.18 | 0.96 | 0.20 | 0.05 | 0.91 | 0.23 | 0.01 |
| 5.25 | 1.15 | 0.57 | 1.18 | 1.06 | 0.87 | 0.17 | 0.12 | 0.74 | 0.21 | 0 |
| 5.35 | 1.16 | 0.58 | 1.09 | 1.03 | 0.79 | 0.19 | 0.22 | 0.52 | 0.13 | 0 |
| 5.45 | 1.17 | 0.71 | 0.94 | 1.00 | 1.06 | 0.19 | 0.40 | 0.32 | 0.13 | 0 |
| 5.55 | 1.16 | 0.83 | 0.86 | 1.03 | 1.07 | 0.28 | 0.66 | 0.25 | 0.10 | 0 |
| 5.65 | 1.13 | 1.00 | 0.82 | 1.06 | 1.14 | 0.46 | 0.91 | 0.20 | 0.04 | 0 |
| 5.75 | 1.06 | 1.18 | 0.85 | 1.04 | 1.27 | 0.61 | 1.09 | 0.22 | 0.03 | 0.01 |
| 5.85 | 1.00 | 1.37 | 0.85 | 1.10 | 1.24 | 0.68 | 1.25 | 0.38 | 0.05 | 0.01 |
| 5.95 | 0.93 | 1.40 | 0.86 | 1.08 | 1.09 | 0.74 | 1.34 | 0.40 | 0.12 | 0.04 |

At 1250 K:

| r (Å) | O–O | O–Mo | O–La | O–Pr | Mo–Mo | Mo–La | Mo–Pr | La–La | La–Pr | Pr–Pr |
| --- | --- | --- | --- | --- | --- | --- | --- | --- | --- | --- |
| 1.25 | 0.01 | 0 | 0 | 0 | 0 | 0 | 0 | 0 | 0 | 0 |
| 1.35 | 0.09 | 0 | 0 | 0 | 0 | 0 | 0 | 0 | 0 | 0 |
| 1.45 | 0.31 | 0 | 0 | 0 | 0 | 0 | 0 | 0 | 0 | 0 |
| 1.55 | 0.18 | 0.01 | 0 | 0 | 0 | 0 | 0 | 0 | 0 | 0 |
| 1.65 | 0.05 | 1.35 | 0 | 0 | 0 | 0 | 0 | 0 | 0 | 0 |
| 1.75 | 0 | 8.36 | 0 | 0 | 0 | 0 | 0 | 0 | 0 | 0 |
| 1.85 | 0 | 7.76 | 0 | 0.08 | 0 | 0 | 0 | 0 | 0 | 0 |
| 1.95 | 0 | 3.53 | 0 | 0.29 | 0 | 0 | 0 | 0 | 0 | 0 |
| 2.05 | 0 | 1.60 | 0.04 | 0.85 | 0 | 0 | 0 | 0 | 0 | 0 |
| 2.15 | 0.01 | 0.76 | 0.36 | 1.85 | 0 | 0 | 0 | 0 | 0 | 0 |
| 2.25 | 0.06 | 0.42 | 1.43 | 3.00 | 0 | 0 | 0 | 0 | 0 | 0 |
| 2.35 | 0.27 | 0.24 | 3.00 | 3.82 | 0 | 0 | 0 | 0 | 0 | 0 |
| 2.45 | 0.72 | 0.17 | 3.90 | 3.54 | 0 | 0 | 0 | 0 | 0 | 0 |
| 2.55 | 1.37 | 0.14 | 3.78 | 2.87 | 0 | 0 | 0 | 0 | 0 | 0 |
| 2.65 | 1.89 | 0.12 | 3.19 | 2.02 | 0 | 0 | 0 | 0 | 0 | 0 |
| 2.75 | 2.26 | 0.10 | 2.14 | 1.55 | 0 | 0 | 0 | 0 | 0 | 0 |
| 2.85 | 2.19 | 0.10 | 1.63 | 0.99 | 0 | 0 | 0 | 0 | 0 | 0 |
| 2.95 | 1.99 | 0.14 | 1.10 | 0.76 | 0 | 0 | 0.01 | 0 | 0 | 0 |
| 3.05 | 1.70 | 0.15 | 0.77 | 0.55 | 0.03 | 0.03 | 0.03 | 0 | 0 | 0 |
| 3.15 | 1.41 | 0.22 | 0.57 | 0.49 | 0.03 | 0.15 | 0.22 | 0 | 0 | 0.02 |
| 3.25 | 1.24 | 0.29 | 0.44 | 0.39 | 0.02 | 0.76 | 0.86 | 0 | 0 | 0.21 |
| 3.35 | 1.06 | 0.40 | 0.38 | 0.36 | 0.07 | 1.86 | 1.98 | 0 | 0.08 | 0.78 |
| 3.45 | 0.91 | 0.53 | 0.30 | 0.32 | 0.12 | 3.20 | 3.31 | 0 | 0.26 | 1.57 |
| 3.55 | 0.86 | 0.70 | 0.31 | 0.36 | 0.18 | 3.87 | 4.11 | 0.01 | 0.68 | 2.48 |
| 3.65 | 0.85 | 0.91 | 0.34 | 0.44 | 0.28 | 3.37 | 3.86 | 0.02 | 1.61 | 3.19 |
| 3.75 | 0.80 | 1.07 | 0.35 | 0.49 | 0.59 | 2.96 | 3.00 | 0.11 | 2.64 | 3.50 |
| 3.85 | 0.75 | 1.21 | 0.44 | 0.67 | 0.55 | 2.85 | 2.01 | 0.24 | 3.61 | 4.05 |
| 3.95 | 0.69 | 1.38 | 0.53 | 0.80 | 0.63 | 3.25 | 1.23 | 0.58 | 4.02 | 4.21 |
| 4.05 | 0.67 | 1.38 | 0.63 | 0.94 | 0.63 | 3.57 | 0.83 | 1.18 | 4.07 | 3.36 |
| 4.15 | 0.67 | 1.55 | 0.77 | 1.03 | 0.75 | 3.06 | 0.78 | 1.27 | 3.36 | 3.51 |
| 4.25 | 0.71 | 1.52 | 0.92 | 1.11 | 0.62 | 2.37 | 0.44 | 1.65 | 2.91 | 2.88 |
| 4.35 | 0.76 | 1.53 | 1.04 | 1.08 | 1.10 | 1.51 | 0.39 | 1.84 | 2.47 | 1.88 |
| 4.45 | 0.85 | 1.41 | 1.10 | 1.03 | 1.27 | 1.10 | 0.28 | 2.18 | 1.86 | 1.29 |
| 4.55 | 0.92 | 1.26 | 1.26 | 1.05 | 1.82 | 0.74 | 0.33 | 1.60 | 1.49 | 0.61 |
| 4.65 | 1.01 | 1.16 | 1.38 | 1.11 | 2.09 | 0.59 | 0.25 | 1.77 | 1.09 | 0.44 |
| 4.75 | 1.07 | 1.08 | 1.40 | 1.18 | 2.17 | 0.49 | 0.17 | 1.60 | 0.75 | 0.25 |
| 4.85 | 1.09 | 0.93 | 1.46 | 1.22 | 2.08 | 0.41 | 0.15 | 1.29 | 0.57 | 0.13 |
| 4.95 | 1.12 | 0.80 | 1.46 | 1.22 | 1.50 | 0.36 | 0.08 | 1.35 | 0.36 | 0.06 |
| 5.05 | 1.11 | 0.72 | 1.41 | 1.16 | 1.21 | 0.33 | 0.07 | 1.13 | 0.26 | 0.04 |
| 5.15 | 1.12 | 0.64 | 1.31 | 1.15 | 1.08 | 0.24 | 0.07 | 0.81 | 0.23 | 0 |
| 5.25 | 1.14 | 0.61 | 1.20 | 1.09 | 0.94 | 0.23 | 0.20 | 0.74 | 0.22 | 0 |
| 5.35 | 1.16 | 0.63 | 1.11 | 1.05 | 0.92 | 0.22 | 0.27 | 0.49 | 0.13 | 0 |
| 5.45 | 1.13 | 0.69 | 1.00 | 0.99 | 1.02 | 0.22 | 0.45 | 0.42 | 0.11 | 0.01 |
| 5.55 | 1.14 | 0.79 | 0.92 | 1.04 | 1.08 | 0.30 | 0.62 | 0.36 | 0.08 | 0.01 |
| 5.65 | 1.12 | 0.92 | 0.88 | 1.02 | 1.30 | 0.44 | 0.84 | 0.31 | 0.08 | 0 |
| 5.75 | 1.08 | 1.14 | 0.83 | 1.03 | 1.19 | 0.52 | 0.97 | 0.33 | 0.05 | 0.01 |
| 5.85 | 1.01 | 1.23 | 0.84 | 1.06 | 1.06 | 0.66 | 1.14 | 0.33 | 0.08 | 0.02 |
| 5.95 | 0.96 | 1.36 | 0.87 | 1.08 | 1.07 | 0.72 | 1.33 | 0.49 | 0.13 | 0.01 |

At 1575 K:

| r (Å) | O–O | O–Mo | O–La | O–Pr | Mo–Mo | Mo–La | Mo–Pr | La–La | La–Pr | Pr–Pr |
| --- | --- | --- | --- | --- | --- | --- | --- | --- | --- | --- |
| 1.25 | 0.01 | 0 | 0 | 0 | 0 | 0 | 0 | 0 | 0 | 0 |
| 1.35 | 0.11 | 0 | 0 | 0 | 0 | 0 | 0 | 0 | 0 | 0 |
| 1.45 | 0.26 | 0 | 0 | 0 | 0 | 0 | 0 | 0 | 0 | 0 |
| 1.55 | 0.19 | 0.01 | 0 | 0 | 0 | 0 | 0 | 0 | 0 | 0 |
| 1.65 | 0.07 | 1.87 | 0 | 0 | 0 | 0 | 0 | 0 | 0 | 0 |
| 1.75 | 0.01 | 8.42 | 0 | 0.01 | 0 | 0 | 0 | 0 | 0 | 0 |
| 1.85 | 0 | 7.35 | 0 | 0.07 | 0 | 0 | 0 | 0 | 0 | 0 |
| 1.95 | 0 | 3.41 | 0.01 | 0.35 | 0 | 0 | 0 | 0 | 0 | 0 |
| 2.05 | 0.01 | 1.47 | 0.13 | 0.95 | 0 | 0 | 0 | 0 | 0 | 0 |
| 2.15 | 0.03 | 0.73 | 0.75 | 2.05 | 0 | 0 | 0 | 0 | 0 | 0 |
| 2.25 | 0.11 | 0.46 | 1.83 | 3.02 | 0 | 0 | 0 | 0 | 0 | 0 |
| 2.35 | 0.35 | 0.32 | 2.94 | 3.47 | 0 | 0 | 0 | 0 | 0 | 0 |
| 2.45 | 0.80 | 0.20 | 3.41 | 3.28 | 0 | 0 | 0 | 0 | 0 | 0 |
| 2.55 | 1.37 | 0.18 | 3.32 | 2.65 | 0 | 0 | 0 | 0 | 0 | 0 |
| 2.65 | 1.83 | 0.15 | 2.79 | 2.06 | 0 | 0 | 0 | 0 | 0 | 0 |
| 2.75 | 2.07 | 0.12 | 2.04 | 1.50 | 0 | 0 | 0 | 0 | 0 | 0 |
| 2.85 | 2.10 | 0.16 | 1.56 | 1.10 | 0 | 0 | 0 | 0 | 0 | 0 |
| 2.95 | 1.91 | 0.17 | 1.03 | 0.83 | 0.01 | 0 | 0.01 | 0 | 0 | 0 |
| 3.05 | 1.69 | 0.23 | 0.86 | 0.59 | 0.04 | 0.07 | 0.15 | 0 | 0.01 | 0.03 |
| 3.15 | 1.45 | 0.32 | 0.68 | 0.53 | 0.04 | 0.35 | 0.31 | 0 | 0.01 | 0.07 |
| 3.25 | 1.25 | 0.41 | 0.51 | 0.48 | 0.06 | 0.84 | 0.88 | 0 | 0.06 | 0.39 |
| 3.35 | 1.06 | 0.55 | 0.48 | 0.45 | 0.13 | 2.05 | 2.13 | 0.01 | 0.23 | 1.10 |
| 3.45 | 0.94 | 0.62 | 0.46 | 0.44 | 0.18 | 2.53 | 2.42 | 0.03 | 0.56 | 1.56 |
| 3.55 | 0.92 | 0.76 | 0.44 | 0.46 | 0.24 | 3.25 | 3.19 | 0.06 | 1.35 | 2.64 |
| 3.65 | 0.81 | 0.83 | 0.42 | 0.48 | 0.43 | 3.01 | 3.11 | 0.20 | 1.90 | 3.64 |
| 3.75 | 0.79 | 1.01 | 0.46 | 0.53 | 0.57 | 3.21 | 2.66 | 0.40 | 2.77 | 3.60 |
| 3.85 | 0.75 | 1.14 | 0.50 | 0.63 | 0.61 | 3.17 | 2.34 | 0.53 | 3.19 | 3.25 |
| 3.95 | 0.72 | 1.24 | 0.60 | 0.76 | 0.66 | 3.32 | 1.67 | 0.88 | 3.21 | 3.94 |
| 4.05 | 0.72 | 1.30 | 0.67 | 0.83 | 0.81 | 3.39 | 1.30 | 1.07 | 3.22 | 3.47 |
| 4.15 | 0.72 | 1.36 | 0.74 | 0.97 | 0.66 | 2.92 | 1.06 | 1.07 | 3.06 | 3.19 |
| 4.25 | 0.75 | 1.38 | 0.81 | 1.01 | 1.01 | 2.34 | 0.80 | 1.40 | 2.62 | 2.66 |
| 4.35 | 0.82 | 1.33 | 0.98 | 1.04 | 1.34 | 1.91 | 0.57 | 1.62 | 2.23 | 1.88 |
| 4.45 | 0.86 | 1.27 | 1.07 | 1.06 | 1.58 | 1.40 | 0.38 | 1.75 | 1.86 | 1.46 |
| 4.55 | 0.91 | 1.29 | 1.23 | 1.08 | 1.63 | 1.03 | 0.34 | 1.41 | 1.46 | 0.91 |
| 4.65 | 0.98 | 1.18 | 1.30 | 1.13 | 1.71 | 0.73 | 0.25 | 1.54 | 1.18 | 0.54 |
| 4.75 | 1.01 | 1.07 | 1.36 | 1.11 | 1.65 | 0.52 | 0.18 | 1.43 | 0.99 | 0.38 |
| 4.85 | 1.04 | 0.99 | 1.42 | 1.13 | 1.26 | 0.42 | 0.16 | 1.38 | 0.78 | 0.15 |
| 4.95 | 1.08 | 0.94 | 1.42 | 1.18 | 1.43 | 0.37 | 0.17 | 1.16 | 0.60 | 0.12 |
| 5.05 | 1.13 | 0.83 | 1.37 | 1.18 | 1.22 | 0.32 | 0.19 | 1.08 | 0.50 | 0.07 |
| 5.15 | 1.12 | 0.78 | 1.31 | 1.16 | 1.24 | 0.24 | 0.19 | 0.86 | 0.36 | 0.03 |
| 5.25 | 1.12 | 0.77 | 1.26 | 1.11 | 1.07 | 0.27 | 0.28 | 0.67 | 0.25 | 0.01 |
| 5.35 | 1.14 | 0.79 | 1.14 | 1.07 | 1.00 | 0.29 | 0.35 | 0.71 | 0.25 | 0 |
| 5.45 | 1.12 | 0.81 | 1.03 | 1.02 | 1.06 | 0.28 | 0.48 | 0.56 | 0.15 | 0 |
| 5.55 | 1.11 | 0.88 | 0.94 | 1.04 | 0.99 | 0.39 | 0.59 | 0.52 | 0.14 | 0.02 |
| 5.65 | 1.09 | 0.96 | 0.91 | 1.00 | 1.09 | 0.42 | 0.70 | 0.48 | 0.14 | 0.01 |
| 5.75 | 1.06 | 1.02 | 0.85 | 1.01 | 1.07 | 0.41 | 0.92 | 0.38 | 0.15 | 0.03 |
| 5.85 | 1.02 | 1.17 | 0.89 | 1.05 | 1.12 | 0.49 | 1.09 | 0.43 | 0.16 | 0.05 |
| 5.95 | 1.00 | 1.18 | 0.86 | 1.06 | 1.05 | 0.57 | 1.18 | 0.58 | 0.27 | 0.05 |

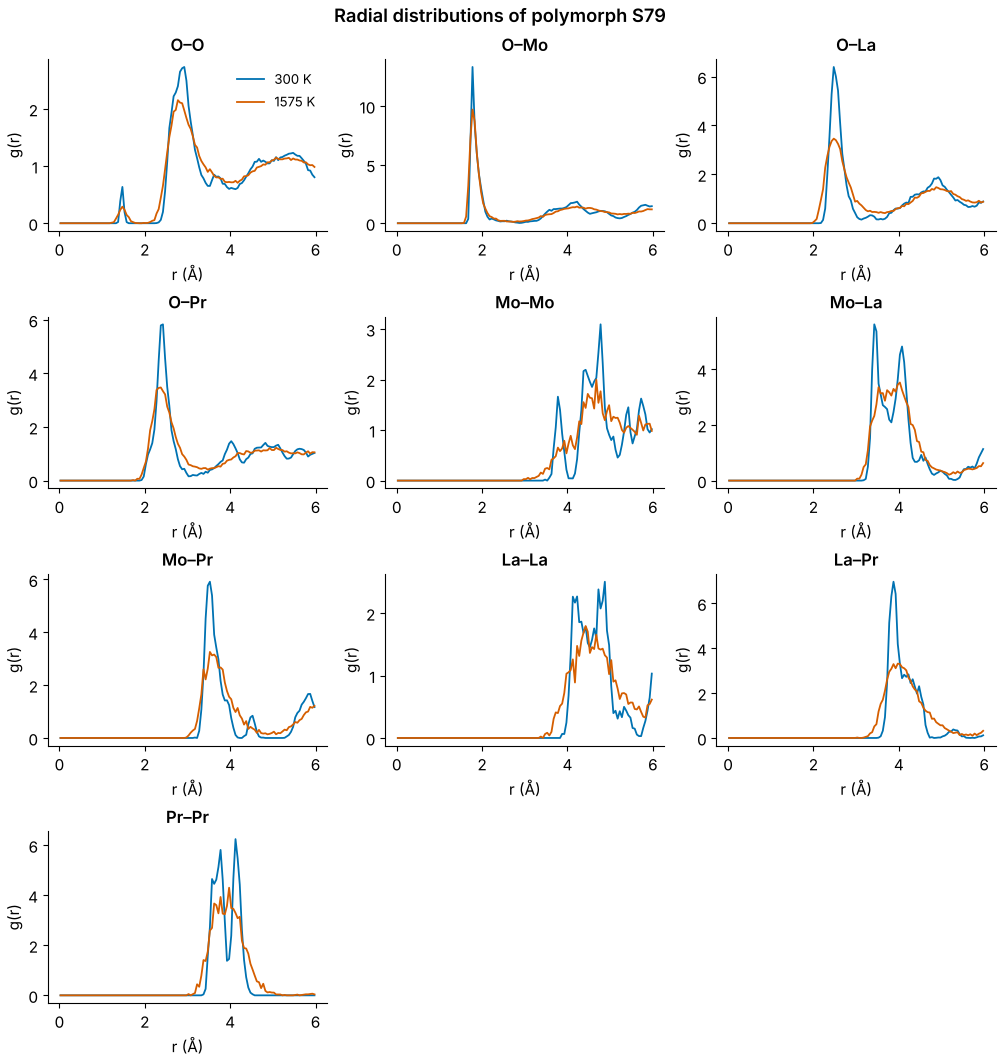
The radial distribution of each pair of elements in polymorph S79, at 300 and 1575 K.

The number of neighbours is the integral of 4πr²ρ g(r) out to the minimum after the first peak, on the finer steps. A peak under 0.8 doesn't count, and a pair is left out unless g(r), smoothed, then falls to under 1 and under 0.6 of the peak within the range gathered.

| T (K) | Pair | Peak (Å) | Height | Minimum (Å) | Of the second round the first | Of the first round the second |
| --- | --- | --- | --- | --- | --- | --- |
| 300 | O–O | 2.93 | 2.7 | 4.10 | 12.97 | 12.97 |
| 625 | O–O | 2.88 | 2.6 | 4.10 | 12.87 | 12.87 |
| 950 | O–O | 2.88 | 2.4 | 4.10 | 12.79 | 12.79 |
| 1250 | O–O | 2.78 | 2.3 | 4.10 | 12.65 | 12.65 |
| 1575 | O–O | 2.78 | 2.2 | 4.00 | 11.74 | 11.74 |
| 300 | O–Mo | 1.78 | 13.3 | 2.90 | 0.87 | 5.24 |
| 625 | O–Mo | 1.78 | 11.7 | 2.75 | 0.86 | 5.14 |
| 950 | O–Mo | 1.78 | 10.9 | 2.80 | 0.86 | 5.14 |
| 1250 | O–Mo | 1.78 | 10.1 | 2.80 | 0.85 | 5.12 |
| 1575 | O–Mo | 1.78 | 9.7 | 2.75 | 0.84 | 5.02 |
| 300 | O–La | 2.48 | 6.4 | 3.60 | 1.59 | 9.55 |
| 625 | O–La | 2.48 | 5.1 | 3.60 | 1.61 | 9.63 |
| 950 | O–La | 2.53 | 4.6 | 3.60 | 1.62 | 9.74 |
| 1250 | O–La | 2.53 | 4.0 | 3.55 | 1.60 | 9.59 |
| 1575 | O–La | 2.48 | 3.5 | 3.65 | 1.62 | 9.74 |
| 300 | O–Pr | 2.43 | 5.8 | 3.15 | 1.00 | 8.04 |
| 625 | O–Pr | 2.43 | 4.7 | 3.30 | 1.05 | 8.37 |
| 950 | O–Pr | 2.33 | 4.3 | 3.35 | 1.07 | 8.58 |
| 1250 | O–Pr | 2.33 | 4.0 | 3.50 | 1.13 | 9.00 |
| 1575 | O–Pr | 2.38 | 3.5 | 3.50 | 1.12 | 8.97 |
| 300 | Mo–Mo | 3.78 | 1.7 | 4.10 | 0.50 | 0.50 |
| 625 | Mo–Mo | 3.78 | 1.0 | 4.15 | 0.54 | 0.54 |
| 950 | Mo–Mo | 4.67 | 2.4 | 5.35 | 4.35 | 4.35 |
| 1250 | Mo–Mo | 4.83 | 2.3 | 5.35 | 4.26 | 4.26 |
| 1575 | Mo–La | 4.03 | 3.5 | 5.20 | 5.66 | 5.66 |
| 300 | Mo–Pr | 3.53 | 5.9 | 4.25 | 2.25 | 3.00 |
| 625 | Mo–Pr | 3.58 | 5.4 | 5.05 | 2.50 | 3.33 |
| 950 | Mo–Pr | 3.58 | 4.6 | 4.95 | 2.49 | 3.32 |
| 1250 | Mo–Pr | 3.62 | 4.3 | 5.10 | 2.51 | 3.34 |
| 1575 | Mo–Pr | 3.53 | 3.3 | 4.90 | 2.46 | 3.28 |
| 625 | La–La | 4.33 | 2.0 | 5.65 | 4.48 | 4.48 |
| 950 | La–La | 4.28 | 2.1 | 5.70 | 4.48 | 4.48 |
| 1250 | La–La | 4.42 | 2.3 | 5.70 | 4.47 | 4.47 |
| 1575 | La–La | 4.42 | 1.8 | 5.80 | 4.48 | 4.48 |
| 300 | La–Pr | 3.88 | 7.0 | 5.70 | 4.25 | 5.67 |
| 625 | La–Pr | 3.98 | 5.7 | 5.75 | 4.25 | 5.67 |
| 950 | La–Pr | 3.93 | 4.8 | 5.75 | 4.25 | 5.67 |
| 1250 | La–Pr | 3.98 | 4.2 | 5.80 | 4.25 | 5.66 |
| 1575 | La–Pr | 3.98 | 3.3 | 5.65 | 4.20 | 5.61 |
| 950 | Pr–Pr | 3.68 | 4.4 | 5.30 | 4.00 | 4.00 |
| 1250 | Pr–Pr | 3.98 | 4.6 | 5.25 | 4.00 | 4.00 |
| 1575 | Pr–Pr | 3.98 | 4.3 | 5.45 | 4.00 | 4.00 |

### Vibrational spectra

Each element's spectrum is the power of the Fourier transform of its velocities, in overlapping windows of 4 ps, with the frequencies corrected for the time step. For comparison the 840 harmonic modes of the same box were found at 0 K by finite displacements, up to 28.4 THz, and 7 of them are imaginary, down to 10.20i THz. Those are counted as real here. The difference between the two is from expansion and anharmonic motion.

The spectrum of O in 1/THz, smoothed by a Gaussian of σ = 0.30 THz, up to 32.2 THz and without the empty rows:

| THz | Harmonic | 300 K | 625 K | 950 K | 1250 K | 1575 K |
| --- | --- | --- | --- | --- | --- | --- |
| 0.25 | 0.002 | 0.001 | 0.002 | 0.002 | 0.002 | 0.006 |
| 0.75 | 0.006 | 0.005 | 0.006 | 0.006 | 0.008 | 0.014 |
| 1.25 | 0.009 | 0.010 | 0.013 | 0.014 | 0.016 | 0.022 |
| 1.75 | 0.013 | 0.017 | 0.020 | 0.023 | 0.025 | 0.029 |
| 2.25 | 0.019 | 0.024 | 0.026 | 0.030 | 0.032 | 0.036 |
| 2.75 | 0.022 | 0.026 | 0.030 | 0.035 | 0.039 | 0.042 |
| 3.25 | 0.025 | 0.031 | 0.036 | 0.042 | 0.046 | 0.046 |
| 3.75 | 0.033 | 0.041 | 0.043 | 0.047 | 0.050 | 0.048 |
| 4.25 | 0.048 | 0.052 | 0.047 | 0.049 | 0.052 | 0.051 |
| 4.75 | 0.051 | 0.049 | 0.048 | 0.051 | 0.054 | 0.054 |
| 5.25 | 0.046 | 0.046 | 0.049 | 0.055 | 0.056 | 0.056 |
| 5.75 | 0.048 | 0.046 | 0.051 | 0.057 | 0.058 | 0.056 |
| 6.25 | 0.045 | 0.052 | 0.057 | 0.059 | 0.058 | 0.056 |
| 6.75 | 0.059 | 0.063 | 0.061 | 0.060 | 0.057 | 0.056 |
| 7.25 | 0.064 | 0.061 | 0.060 | 0.057 | 0.056 | 0.056 |
| 7.75 | 0.061 | 0.058 | 0.059 | 0.057 | 0.057 | 0.057 |
| 8.25 | 0.069 | 0.062 | 0.062 | 0.060 | 0.060 | 0.060 |
| 8.75 | 0.071 | 0.065 | 0.067 | 0.065 | 0.065 | 0.067 |
| 9.25 | 0.078 | 0.070 | 0.070 | 0.071 | 0.069 | 0.071 |
| 9.75 | 0.081 | 0.072 | 0.070 | 0.071 | 0.072 | 0.073 |
| 10.25 | 0.083 | 0.072 | 0.070 | 0.070 | 0.071 | 0.074 |
| 10.75 | 0.077 | 0.074 | 0.070 | 0.071 | 0.071 | 0.074 |
| 11.25 | 0.078 | 0.074 | 0.073 | 0.071 | 0.070 | 0.070 |
| 11.75 | 0.066 | 0.074 | 0.069 | 0.069 | 0.066 | 0.063 |
| 12.25 | 0.058 | 0.068 | 0.059 | 0.060 | 0.058 | 0.055 |
| 12.75 | 0.061 | 0.055 | 0.050 | 0.051 | 0.050 | 0.048 |
| 13.25 | 0.048 | 0.042 | 0.044 | 0.046 | 0.042 | 0.042 |
| 13.75 | 0.034 | 0.038 | 0.039 | 0.041 | 0.038 | 0.038 |
| 14.25 | 0.046 | 0.039 | 0.039 | 0.038 | 0.036 | 0.035 |
| 14.75 | 0.033 | 0.033 | 0.037 | 0.036 | 0.034 | 0.031 |
| 15.25 | 0.019 | 0.030 | 0.035 | 0.033 | 0.031 | 0.027 |
| 15.75 | 0.033 | 0.034 | 0.035 | 0.029 | 0.028 | 0.024 |
| 16.25 | 0.045 | 0.035 | 0.032 | 0.026 | 0.024 | 0.022 |
| 16.75 | 0.033 | 0.031 | 0.027 | 0.023 | 0.021 | 0.020 |
| 17.25 | 0.024 | 0.025 | 0.023 | 0.020 | 0.020 | 0.018 |
| 17.75 | 0.020 | 0.022 | 0.021 | 0.018 | 0.019 | 0.017 |
| 18.25 | 0.021 | 0.022 | 0.020 | 0.017 | 0.018 | 0.016 |
| 18.75 | 0.017 | 0.019 | 0.017 | 0.016 | 0.017 | 0.016 |
| 19.25 | 0.012 | 0.015 | 0.015 | 0.015 | 0.016 | 0.015 |
| 19.75 | 0.012 | 0.012 | 0.013 | 0.014 | 0.016 | 0.015 |
| 20.25 | 0.007 | 0.010 | 0.012 | 0.014 | 0.016 | 0.015 |
| 20.75 | 0.008 | 0.011 | 0.013 | 0.015 | 0.016 | 0.015 |
| 21.25 | 0.014 | 0.012 | 0.014 | 0.016 | 0.016 | 0.016 |
| 21.75 | 0.019 | 0.018 | 0.018 | 0.017 | 0.017 | 0.017 |
| 22.25 | 0.025 | 0.023 | 0.020 | 0.017 | 0.018 | 0.018 |
| 22.75 | 0.020 | 0.017 | 0.018 | 0.017 | 0.018 | 0.019 |
| 23.25 | 0.007 | 0.009 | 0.013 | 0.017 | 0.019 | 0.021 |
| 23.75 | 0.003 | 0.008 | 0.013 | 0.018 | 0.021 | 0.023 |
| 24.25 | 0.017 | 0.020 | 0.022 | 0.024 | 0.025 | 0.023 |
| 24.75 | 0.024 | 0.031 | 0.032 | 0.029 | 0.025 | 0.024 |
| 25.25 | 0.032 | 0.033 | 0.032 | 0.028 | 0.024 | 0.024 |
| 25.75 | 0.030 | 0.032 | 0.028 | 0.022 | 0.023 | 0.022 |
| 26.25 | 0.032 | 0.024 | 0.022 | 0.019 | 0.020 | 0.019 |
| 26.75 | 0.024 | 0.019 | 0.019 | 0.017 | 0.017 | 0.017 |
| 27.25 | 0.014 | 0.016 | 0.016 | 0.017 | 0.015 | 0.014 |
| 27.75 | 0.018 | 0.019 | 0.019 | 0.013 | 0.011 | 0.008 |
| 28.25 | 0.024 | 0.022 | 0.012 | 0.006 | 0.005 | 0.005 |
| 28.75 | 0.007 | 0.007 | 0.003 | 0.003 | 0.003 | 0.003 |
| 29.25 | 0.000 | 0.001 | 0.001 | 0.002 | 0.002 | 0.002 |
| 29.75 | 0.000 | 0.001 | 0.001 | 0.001 | 0.001 | 0.002 |
| 30.25 | 0.000 | 0.000 | 0.001 | 0.001 | 0.001 | 0.001 |
| 30.75 | 0.000 | 0.000 | 0.001 | 0.001 | 0.001 | 0.001 |
| 31.25 | 0.000 | 0.000 | 0.000 | 0.001 | 0.001 | 0.001 |
| 31.75 | 0.000 | 0.000 | 0.000 | 0.001 | 0.001 | 0.001 |
| 32.25 | 0.000 | 0.000 | 0.000 | 0.001 | 0.001 | 0.001 |

The spectrum of Mo in 1/THz, smoothed by a Gaussian of σ = 0.30 THz, up to 32.2 THz and without the empty rows:

| THz | Harmonic | 300 K | 625 K | 950 K | 1250 K | 1575 K |
| --- | --- | --- | --- | --- | --- | --- |
| 0.25 | 0.009 | 0.002 | 0.003 | 0.004 | 0.005 | 0.011 |
| 0.75 | 0.017 | 0.012 | 0.018 | 0.020 | 0.025 | 0.038 |
| 1.25 | 0.036 | 0.035 | 0.048 | 0.054 | 0.061 | 0.072 |
| 1.75 | 0.066 | 0.076 | 0.086 | 0.097 | 0.098 | 0.104 |
| 2.25 | 0.101 | 0.115 | 0.111 | 0.121 | 0.115 | 0.131 |
| 2.75 | 0.110 | 0.115 | 0.117 | 0.129 | 0.130 | 0.140 |
| 3.25 | 0.113 | 0.118 | 0.125 | 0.133 | 0.140 | 0.138 |
| 3.75 | 0.114 | 0.129 | 0.131 | 0.129 | 0.134 | 0.126 |
| 4.25 | 0.131 | 0.137 | 0.118 | 0.117 | 0.116 | 0.110 |
| 4.75 | 0.117 | 0.116 | 0.111 | 0.105 | 0.100 | 0.097 |
| 5.25 | 0.116 | 0.109 | 0.102 | 0.096 | 0.086 | 0.083 |
| 5.75 | 0.102 | 0.089 | 0.082 | 0.084 | 0.073 | 0.069 |
| 6.25 | 0.063 | 0.071 | 0.072 | 0.069 | 0.061 | 0.056 |
| 6.75 | 0.072 | 0.070 | 0.065 | 0.058 | 0.050 | 0.046 |
| 7.25 | 0.062 | 0.060 | 0.051 | 0.045 | 0.043 | 0.040 |
| 7.75 | 0.050 | 0.043 | 0.040 | 0.037 | 0.038 | 0.036 |
| 8.25 | 0.039 | 0.033 | 0.034 | 0.034 | 0.036 | 0.036 |
| 8.75 | 0.033 | 0.030 | 0.033 | 0.035 | 0.037 | 0.038 |
| 9.25 | 0.033 | 0.028 | 0.033 | 0.037 | 0.038 | 0.039 |
| 9.75 | 0.030 | 0.029 | 0.035 | 0.037 | 0.040 | 0.040 |
| 10.25 | 0.035 | 0.033 | 0.037 | 0.038 | 0.042 | 0.040 |
| 10.75 | 0.038 | 0.037 | 0.038 | 0.039 | 0.042 | 0.039 |
| 11.25 | 0.043 | 0.040 | 0.040 | 0.037 | 0.039 | 0.035 |
| 11.75 | 0.035 | 0.039 | 0.036 | 0.033 | 0.034 | 0.029 |
| 12.25 | 0.025 | 0.031 | 0.028 | 0.026 | 0.026 | 0.021 |
| 12.75 | 0.025 | 0.022 | 0.020 | 0.018 | 0.018 | 0.015 |
| 13.25 | 0.019 | 0.014 | 0.014 | 0.012 | 0.012 | 0.012 |
| 13.75 | 0.010 | 0.009 | 0.009 | 0.009 | 0.009 | 0.009 |
| 14.25 | 0.009 | 0.008 | 0.007 | 0.007 | 0.008 | 0.008 |
| 14.75 | 0.004 | 0.005 | 0.006 | 0.006 | 0.007 | 0.007 |
| 15.25 | 0.002 | 0.004 | 0.005 | 0.006 | 0.007 | 0.007 |
| 15.75 | 0.004 | 0.004 | 0.006 | 0.006 | 0.007 | 0.007 |
| 16.25 | 0.006 | 0.005 | 0.007 | 0.006 | 0.007 | 0.007 |
| 16.75 | 0.005 | 0.007 | 0.008 | 0.007 | 0.007 | 0.008 |
| 17.25 | 0.008 | 0.008 | 0.009 | 0.008 | 0.009 | 0.008 |
| 17.75 | 0.011 | 0.010 | 0.012 | 0.010 | 0.011 | 0.009 |
| 18.25 | 0.014 | 0.014 | 0.013 | 0.011 | 0.012 | 0.010 |
| 18.75 | 0.012 | 0.014 | 0.013 | 0.011 | 0.013 | 0.011 |
| 19.25 | 0.010 | 0.012 | 0.012 | 0.012 | 0.013 | 0.012 |
| 19.75 | 0.010 | 0.010 | 0.011 | 0.012 | 0.014 | 0.012 |
| 20.25 | 0.006 | 0.009 | 0.011 | 0.012 | 0.014 | 0.013 |
| 20.75 | 0.009 | 0.011 | 0.012 | 0.014 | 0.015 | 0.013 |
| 21.25 | 0.016 | 0.013 | 0.014 | 0.016 | 0.015 | 0.015 |
| 21.75 | 0.020 | 0.019 | 0.018 | 0.017 | 0.016 | 0.016 |
| 22.25 | 0.025 | 0.022 | 0.019 | 0.016 | 0.016 | 0.017 |
| 22.75 | 0.019 | 0.016 | 0.016 | 0.015 | 0.015 | 0.018 |
| 23.25 | 0.006 | 0.007 | 0.011 | 0.014 | 0.015 | 0.019 |
| 23.75 | 0.001 | 0.004 | 0.009 | 0.015 | 0.017 | 0.020 |
| 24.25 | 0.002 | 0.008 | 0.016 | 0.019 | 0.020 | 0.019 |
| 24.75 | 0.016 | 0.024 | 0.026 | 0.022 | 0.020 | 0.019 |
| 25.25 | 0.034 | 0.031 | 0.026 | 0.021 | 0.018 | 0.018 |
| 25.75 | 0.032 | 0.025 | 0.022 | 0.017 | 0.017 | 0.015 |
| 26.25 | 0.022 | 0.017 | 0.019 | 0.015 | 0.014 | 0.010 |
| 26.75 | 0.016 | 0.017 | 0.016 | 0.010 | 0.009 | 0.008 |
| 27.25 | 0.011 | 0.012 | 0.008 | 0.006 | 0.005 | 0.005 |
| 27.75 | 0.009 | 0.007 | 0.005 | 0.004 | 0.003 | 0.003 |
| 28.25 | 0.006 | 0.004 | 0.003 | 0.002 | 0.002 | 0.002 |
| 28.75 | 0.001 | 0.001 | 0.001 | 0.001 | 0.001 | 0.002 |
| 29.25 | 0.000 | 0.000 | 0.001 | 0.001 | 0.001 | 0.001 |
| 29.75 | 0.000 | 0.000 | 0.000 | 0.001 | 0.001 | 0.001 |
| 30.25 | 0.000 | 0.000 | 0.000 | 0.000 | 0.001 | 0.001 |
| 30.75 | 0.000 | 0.000 | 0.000 | 0.000 | 0.000 | 0.001 |

The spectrum of La in 1/THz, smoothed by a Gaussian of σ = 0.30 THz, up to 32.2 THz and without the empty rows:

| THz | Harmonic | 300 K | 625 K | 950 K | 1250 K | 1575 K |
| --- | --- | --- | --- | --- | --- | --- |
| 0.25 | 0.012 | 0.003 | 0.006 | 0.010 | 0.013 | 0.019 |
| 0.75 | 0.017 | 0.017 | 0.035 | 0.047 | 0.061 | 0.070 |
| 1.25 | 0.052 | 0.057 | 0.094 | 0.115 | 0.138 | 0.147 |
| 1.75 | 0.121 | 0.138 | 0.164 | 0.197 | 0.211 | 0.216 |
| 2.25 | 0.186 | 0.219 | 0.232 | 0.244 | 0.248 | 0.266 |
| 2.75 | 0.236 | 0.260 | 0.272 | 0.266 | 0.259 | 0.271 |
| 3.25 | 0.287 | 0.280 | 0.259 | 0.248 | 0.236 | 0.229 |
| 3.75 | 0.256 | 0.242 | 0.211 | 0.205 | 0.203 | 0.182 |
| 4.25 | 0.191 | 0.192 | 0.172 | 0.163 | 0.165 | 0.143 |
| 4.75 | 0.159 | 0.160 | 0.149 | 0.133 | 0.121 | 0.114 |
| 5.25 | 0.148 | 0.131 | 0.122 | 0.102 | 0.086 | 0.085 |
| 5.75 | 0.116 | 0.091 | 0.079 | 0.073 | 0.064 | 0.059 |
| 6.25 | 0.056 | 0.055 | 0.053 | 0.048 | 0.045 | 0.043 |
| 6.75 | 0.033 | 0.041 | 0.037 | 0.033 | 0.031 | 0.032 |
| 7.25 | 0.027 | 0.027 | 0.024 | 0.023 | 0.022 | 0.023 |
| 7.75 | 0.019 | 0.016 | 0.016 | 0.016 | 0.016 | 0.016 |
| 8.25 | 0.013 | 0.011 | 0.011 | 0.012 | 0.012 | 0.012 |
| 8.75 | 0.009 | 0.008 | 0.009 | 0.009 | 0.010 | 0.010 |
| 9.25 | 0.007 | 0.006 | 0.007 | 0.007 | 0.008 | 0.008 |
| 9.75 | 0.006 | 0.006 | 0.006 | 0.006 | 0.007 | 0.007 |
| 10.25 | 0.005 | 0.005 | 0.005 | 0.005 | 0.006 | 0.006 |
| 10.75 | 0.005 | 0.005 | 0.004 | 0.005 | 0.005 | 0.005 |
| 11.25 | 0.004 | 0.004 | 0.004 | 0.004 | 0.004 | 0.004 |
| 11.75 | 0.003 | 0.004 | 0.004 | 0.004 | 0.004 | 0.004 |
| 12.25 | 0.003 | 0.004 | 0.003 | 0.003 | 0.003 | 0.003 |
| 12.75 | 0.003 | 0.003 | 0.003 | 0.003 | 0.003 | 0.003 |
| 13.25 | 0.003 | 0.002 | 0.002 | 0.002 | 0.002 | 0.002 |
| 13.75 | 0.001 | 0.001 | 0.002 | 0.002 | 0.002 | 0.002 |
| 14.25 | 0.001 | 0.001 | 0.001 | 0.001 | 0.001 | 0.002 |
| 14.75 | 0.001 | 0.001 | 0.001 | 0.001 | 0.001 | 0.001 |
| 15.25 | 0.000 | 0.001 | 0.001 | 0.001 | 0.001 | 0.001 |
| 15.75 | 0.001 | 0.001 | 0.001 | 0.001 | 0.001 | 0.001 |
| 16.25 | 0.001 | 0.001 | 0.001 | 0.001 | 0.001 | 0.001 |
| 16.75 | 0.001 | 0.001 | 0.001 | 0.001 | 0.001 | 0.001 |
| 17.25 | 0.001 | 0.001 | 0.001 | 0.001 | 0.001 | 0.001 |
| 17.75 | 0.001 | 0.001 | 0.001 | 0.001 | 0.001 | 0.001 |
| 18.25 | 0.000 | 0.001 | 0.001 | 0.001 | 0.001 | 0.001 |
| 18.75 | 0.000 | 0.001 | 0.001 | 0.001 | 0.001 | 0.001 |
| 19.25 | 0.000 | 0.000 | 0.000 | 0.000 | 0.000 | 0.001 |

The spectrum of Pr in 1/THz, smoothed by a Gaussian of σ = 0.30 THz, up to 32.2 THz and without the empty rows:

| THz | Harmonic | 300 K | 625 K | 950 K | 1250 K | 1575 K |
| --- | --- | --- | --- | --- | --- | --- |
| 0.25 | 0.011 | 0.002 | 0.004 | 0.006 | 0.007 | 0.015 |
| 0.75 | 0.014 | 0.014 | 0.024 | 0.027 | 0.033 | 0.059 |
| 1.25 | 0.043 | 0.047 | 0.069 | 0.075 | 0.090 | 0.120 |
| 1.75 | 0.110 | 0.118 | 0.133 | 0.143 | 0.165 | 0.175 |
| 2.25 | 0.168 | 0.185 | 0.192 | 0.201 | 0.216 | 0.225 |
| 2.75 | 0.192 | 0.218 | 0.232 | 0.239 | 0.257 | 0.232 |
| 3.25 | 0.247 | 0.250 | 0.248 | 0.231 | 0.234 | 0.206 |
| 3.75 | 0.206 | 0.215 | 0.200 | 0.202 | 0.193 | 0.181 |
| 4.25 | 0.183 | 0.189 | 0.174 | 0.182 | 0.160 | 0.155 |
| 4.75 | 0.176 | 0.173 | 0.165 | 0.154 | 0.139 | 0.130 |
| 5.25 | 0.156 | 0.138 | 0.136 | 0.126 | 0.117 | 0.110 |
| 5.75 | 0.132 | 0.113 | 0.105 | 0.102 | 0.095 | 0.085 |
| 6.25 | 0.085 | 0.084 | 0.078 | 0.077 | 0.069 | 0.064 |
| 6.75 | 0.052 | 0.062 | 0.054 | 0.053 | 0.047 | 0.050 |
| 7.25 | 0.046 | 0.045 | 0.037 | 0.035 | 0.033 | 0.036 |
| 7.75 | 0.032 | 0.028 | 0.026 | 0.023 | 0.023 | 0.025 |
| 8.25 | 0.025 | 0.019 | 0.018 | 0.018 | 0.017 | 0.019 |
| 8.75 | 0.018 | 0.013 | 0.013 | 0.015 | 0.014 | 0.015 |
| 9.25 | 0.011 | 0.010 | 0.011 | 0.012 | 0.012 | 0.012 |
| 9.75 | 0.012 | 0.009 | 0.009 | 0.010 | 0.010 | 0.011 |
| 10.25 | 0.010 | 0.008 | 0.008 | 0.008 | 0.008 | 0.009 |
| 10.75 | 0.007 | 0.007 | 0.007 | 0.007 | 0.007 | 0.008 |
| 11.25 | 0.007 | 0.006 | 0.006 | 0.006 | 0.006 | 0.007 |
| 11.75 | 0.006 | 0.006 | 0.005 | 0.006 | 0.005 | 0.006 |
| 12.25 | 0.005 | 0.005 | 0.005 | 0.005 | 0.005 | 0.005 |
| 12.75 | 0.004 | 0.004 | 0.004 | 0.004 | 0.004 | 0.005 |
| 13.25 | 0.003 | 0.003 | 0.004 | 0.004 | 0.004 | 0.004 |
| 13.75 | 0.003 | 0.003 | 0.003 | 0.004 | 0.003 | 0.004 |
| 14.25 | 0.003 | 0.003 | 0.003 | 0.004 | 0.003 | 0.003 |
| 14.75 | 0.003 | 0.003 | 0.003 | 0.003 | 0.003 | 0.003 |
| 15.25 | 0.002 | 0.002 | 0.003 | 0.003 | 0.003 | 0.002 |
| 15.75 | 0.002 | 0.003 | 0.003 | 0.002 | 0.002 | 0.002 |
| 16.25 | 0.002 | 0.003 | 0.003 | 0.002 | 0.002 | 0.002 |
| 16.75 | 0.004 | 0.003 | 0.002 | 0.001 | 0.001 | 0.002 |
| 17.25 | 0.003 | 0.002 | 0.002 | 0.001 | 0.001 | 0.001 |
| 17.75 | 0.001 | 0.001 | 0.001 | 0.001 | 0.001 | 0.001 |
| 18.25 | 0.001 | 0.001 | 0.001 | 0.001 | 0.001 | 0.001 |
| 18.75 | 0.001 | 0.001 | 0.001 | 0.001 | 0.001 | 0.001 |
| 19.25 | 0.000 | 0.001 | 0.001 | 0.001 | 0.001 | 0.001 |
| 19.75 | 0.000 | 0.001 | 0.001 | 0.001 | 0.001 | 0.001 |
| 20.25 | 0.000 | 0.000 | 0.000 | 0.001 | 0.001 | 0.001 |
| 20.75 | 0.000 | 0.000 | 0.000 | 0.001 | 0.000 | 0.001 |

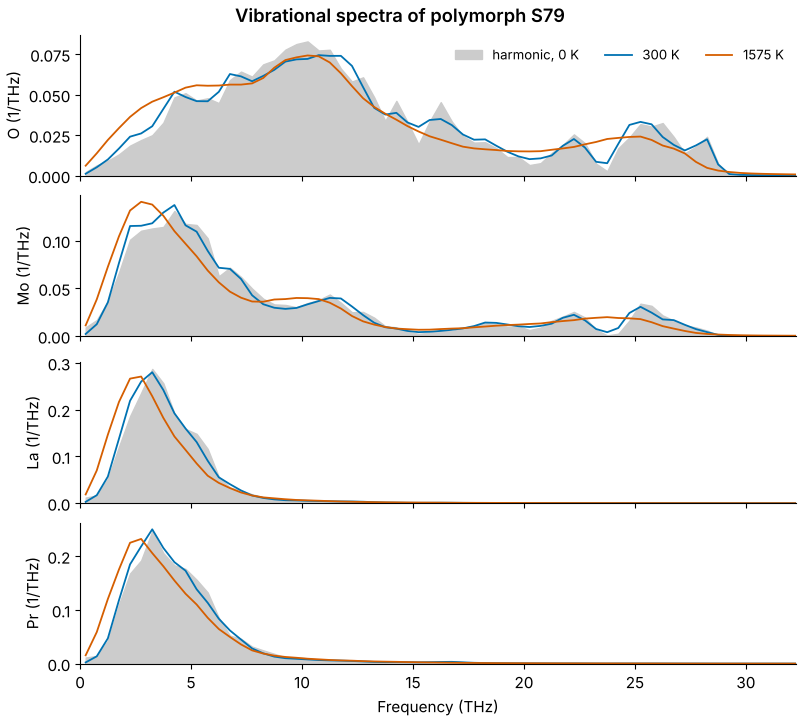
Each element's vibrational spectrum in polymorph S79, from its velocities at 300 and 1575 K, over the harmonic spectrum of the same box at 0 K (grey). Each curve has an area of 1.

Each element's mean frequency is the first moment of its spectrum before smoothing, from 0.2 THz to a quarter above the highest harmonic mode. Broad tails count in it, so it can rise while the peaks fall. The table has it in THz, with the error from the scatter between parts of the run, and its change from the harmonic one.

| Element | Harmonic | 300 K | 625 K | 950 K | 1250 K | 1575 K |
| --- | --- | --- | --- | --- | --- | --- |
| O | 12.44 | 12.43 ± 0.06 (−0.1%) | 12.26 ± 0.10 (−1.4%) | 11.91 ± 0.06 (−4.2%) | 11.78 ± 0.05 (−5.3%) | 11.59 ± 0.08 (−6.8%) |
| Mo | 8.62 | 8.56 ± 0.13 (−0.7%) | 8.55 ± 0.13 (−0.8%) | 8.26 ± 0.12 (−4.2%) | 8.29 ± 0.06 (−3.9%) | 8.05 ± 0.10 (−6.7%) |
| La | 4.00 | 3.95 ± 0.05 (−1.2%) | 3.80 ± 0.03 (−5.0%) | 3.68 ± 0.03 (−8.1%) | 3.59 ± 0.03 (−10.2%) | 3.53 ± 0.03 (−11.7%) |
| Pr | 4.47 | 4.39 ± 0.09 (−1.6%) | 4.28 ± 0.02 (−4.1%) | 4.22 ± 0.02 (−5.4%) | 4.09 ± 0.04 (−8.4%) | 4.02 ± 0.04 (−10.0%) |

In the heating the potential warned, for 50% of the configurations, that its answers are less reliable.

In the runs beside the melt the potential warned, for 90% of the configurations, that its answers are less reliable.

In the runs at fixed temperatures the potential warned, for 48% of the configurations, that its answers are less reliable.

## The melt of La4Pr3Mo4O24

Classical molecular dynamics of the melt in a learned interatomic potential, with diffusion from mean squared displacements and viscosity from the Green–Kubo relation. A melt has no memory of a polymorph, so this holds for the composition. The box holds 280 atoms for 82 ps, so the melt cannot part into two liquids or lose a gas as a real one might, and diffusion in so small a box is somewhat too slow. The nuclei are classical, and the potential has no explicit electrons.

A box of 280 atoms was melted at 2400 K and drawn out into a cube. Copies were run at 1.05, 1.2 and 1.35 times 1720 K, from which a slab of polymorph S79 showed signs of melting beside its melt in the runs on the crystal. The melting point may lie well below that. Each settled for 12 ps and was measured for 20 ps at zero pressure, and then ran for 50 ps at its mean volume with a weak thermostat. The time step was 2 fs.

A run is left out if it swelled to over 2.5 times the volume of the crystal at rest, as when something boils off, or if its volume drifted steadily by over 6% from the first three tenths of the measured stretch to the last three. So is any run hotter than one that swelled.

| T (K) | Volume over the crystal's | Drift (%) | Kept |
| --- | --- | --- | --- |
| 1810 | 1.25 ± 0.01 | 1.2 | yes |
| 2060 | 1.26 ± 0.03 | -0.9 | yes |
| 2320 | 1.28 ± 0.01 | -0.9 | yes |

### Density and heat capacity

The enthalpy is measured from the crystal at rest, whose volume is 13.85 Å³ per atom. Errors are from five blocks, and are doubled, since a melt's blocks are correlated. The density is 1.66054 × 49.889/V, where 49.889 is the mean atomic mass.

| T set (K) | T found (K) | Enthalpy (meV/atom) | V (Å³/atom) | Density (g/cm³) |
| --- | --- | --- | --- | --- |
| 1810 | 1811 | 622.6 ± 12.6 | 17.26 ± 0.14 | 4.801 ± 0.038 |
| 2060 | 2058 | 710.4 ± 6.0 | 17.48 ± 0.36 | 4.738 ± 0.098 |
| 2320 | 2315 | 792.2 ± 8.6 | 17.76 ± 0.09 | 4.666 ± 0.025 |

A melt that is still settling, or boiling, shows a drift. These are successive tenths of each measured stretch, as the enthalpy and V.

| Tenth | 1810 K | 2060 K | 2320 K |
| --- | --- | --- | --- |
| 1 | 598.4, 17.10 | 709.2, 17.72 | 785.0, 17.85 |
| 2 | 604.8, 17.02 | 722.4, 17.88 | 783.2, 17.77 |
| 3 | 618.4, 17.12 | 717.4, 17.52 | 770.7, 17.87 |
| 4 | 614.1, 17.19 | 700.3, 17.71 | 805.6, 17.95 |
| 5 | 640.8, 17.50 | 688.6, 17.34 | 827.1, 17.88 |
| 6 | 634.0, 17.39 | 717.4, 17.17 | 790.7, 17.41 |
| 7 | 636.6, 17.39 | 710.4, 16.86 | 785.7, 17.81 |
| 8 | 627.3, 17.33 | 700.7, 16.93 | 793.9, 17.61 |
| 9 | 621.3, 17.19 | 714.1, 17.65 | 790.1, 17.50 |
| 10 | 630.3, 17.32 | 723.3, 18.07 | 790.2, 17.91 |

A straight line's slope is Σ (T − T̄) y / Σ (T − T̄)², with the temperatures found, and its error is from the points' errors or their scatter, whichever is larger. With y = ln V the expansion is 7.19/127025 = 57 ± 19 × 10⁻⁶/K, and with y the enthalpy the heat capacity is 42736/127025 = 0.3364 meV/K per atom, or 3.90 ± 0.35 k.

### Structure

g(r) is the density of one element's atoms at a distance r from another's, over their mean density. It was gathered in steps of 0.05 Å, and is printed in steps of 0.1 Å from the first that isn't empty.

At 1810 K:

| r (Å) | O–O | O–Mo | O–La | O–Pr | Mo–Mo | Mo–La | Mo–Pr | La–La | La–Pr | Pr–Pr |
| --- | --- | --- | --- | --- | --- | --- | --- | --- | --- | --- |
| 1.15 | 0.09 | 0 | 0 | 0 | 0 | 0 | 0 | 0 | 0 | 0 |
| 1.25 | 0.16 | 0 | 0 | 0 | 0 | 0 | 0 | 0 | 0 | 0 |
| 1.35 | 0.12 | 0 | 0 | 0 | 0 | 0 | 0 | 0 | 0 | 0 |
| 1.45 | 0.19 | 0 | 0 | 0 | 0 | 0 | 0 | 0 | 0 | 0 |
| 1.55 | 0.16 | 0.09 | 0 | 0 | 0 | 0 | 0 | 0 | 0 | 0 |
| 1.65 | 0.05 | 2.97 | 0 | 0 | 0 | 0 | 0 | 0 | 0 | 0 |
| 1.75 | 0.01 | 10.45 | 0 | 0.02 | 0 | 0 | 0 | 0 | 0 | 0 |
| 1.85 | 0 | 7.85 | 0.01 | 0.12 | 0 | 0 | 0 | 0 | 0 | 0 |
| 1.95 | 0 | 3.13 | 0.10 | 0.62 | 0 | 0 | 0 | 0 | 0 | 0 |
| 2.05 | 0 | 1.08 | 0.54 | 1.31 | 0 | 0 | 0 | 0 | 0 | 0 |
| 2.15 | 0.03 | 0.52 | 1.45 | 2.50 | 0 | 0 | 0 | 0 | 0 | 0 |
| 2.25 | 0.11 | 0.29 | 2.57 | 3.06 | 0 | 0 | 0 | 0 | 0 | 0 |
| 2.35 | 0.30 | 0.21 | 3.24 | 3.37 | 0 | 0 | 0 | 0 | 0 | 0 |
| 2.45 | 0.66 | 0.18 | 3.26 | 2.98 | 0 | 0 | 0 | 0 | 0 | 0 |
| 2.55 | 1.10 | 0.14 | 2.80 | 2.36 | 0 | 0 | 0 | 0 | 0 | 0 |
| 2.65 | 1.55 | 0.13 | 2.18 | 1.83 | 0 | 0 | 0 | 0 | 0 | 0 |
| 2.75 | 1.89 | 0.16 | 1.70 | 1.35 | 0 | 0 | 0 | 0 | 0 | 0 |
| 2.85 | 2.00 | 0.19 | 1.24 | 1.04 | 0 | 0 | 0 | 0 | 0 | 0 |
| 2.95 | 1.92 | 0.21 | 0.96 | 0.78 | 0.01 | 0.02 | 0.05 | 0 | 0.01 | 0 |
| 3.05 | 1.73 | 0.26 | 0.77 | 0.65 | 0.06 | 0.11 | 0.22 | 0 | 0.02 | 0.02 |
| 3.15 | 1.45 | 0.33 | 0.64 | 0.55 | 0.05 | 0.36 | 0.51 | 0.01 | 0.05 | 0.06 |
| 3.25 | 1.27 | 0.41 | 0.56 | 0.52 | 0.13 | 0.94 | 1.08 | 0.04 | 0.16 | 0.20 |
| 3.35 | 1.10 | 0.50 | 0.52 | 0.50 | 0.17 | 1.72 | 1.74 | 0.25 | 0.50 | 0.55 |
| 3.45 | 1.03 | 0.59 | 0.50 | 0.48 | 0.21 | 2.26 | 1.84 | 0.46 | 0.99 | 1.13 |
| 3.55 | 0.94 | 0.69 | 0.51 | 0.50 | 0.27 | 2.62 | 2.29 | 0.88 | 1.69 | 1.61 |
| 3.65 | 0.91 | 0.77 | 0.51 | 0.51 | 0.42 | 2.70 | 2.25 | 1.28 | 2.10 | 2.36 |
| 3.75 | 0.89 | 0.85 | 0.56 | 0.57 | 0.52 | 2.74 | 2.57 | 1.69 | 2.65 | 2.23 |
| 3.85 | 0.83 | 0.93 | 0.61 | 0.61 | 0.67 | 2.68 | 2.44 | 2.01 | 2.85 | 2.32 |
| 3.95 | 0.82 | 1.03 | 0.66 | 0.69 | 0.67 | 2.58 | 2.25 | 2.07 | 2.59 | 2.30 |
| 4.05 | 0.81 | 1.12 | 0.72 | 0.74 | 0.86 | 2.66 | 1.98 | 2.10 | 2.73 | 2.33 |
| 4.15 | 0.83 | 1.19 | 0.79 | 0.80 | 1.02 | 2.16 | 1.84 | 2.09 | 2.39 | 1.86 |
| 4.25 | 0.83 | 1.25 | 0.87 | 0.91 | 0.98 | 1.79 | 1.43 | 1.64 | 2.18 | 1.67 |
| 4.35 | 0.84 | 1.31 | 0.96 | 1.02 | 1.06 | 1.38 | 1.12 | 1.55 | 1.77 | 1.56 |
| 4.45 | 0.89 | 1.29 | 1.03 | 1.08 | 1.16 | 1.07 | 0.94 | 1.30 | 1.57 | 1.30 |
| 4.55 | 0.91 | 1.30 | 1.13 | 1.16 | 1.16 | 0.93 | 0.77 | 1.10 | 1.26 | 1.06 |
| 4.65 | 0.91 | 1.22 | 1.19 | 1.25 | 1.27 | 0.79 | 0.70 | 0.99 | 1.12 | 0.81 |
| 4.75 | 0.97 | 1.18 | 1.24 | 1.25 | 1.24 | 0.67 | 0.57 | 0.85 | 0.91 | 0.64 |
| 4.85 | 0.97 | 1.11 | 1.30 | 1.29 | 1.17 | 0.58 | 0.63 | 0.76 | 0.85 | 0.50 |
| 4.95 | 0.99 | 1.07 | 1.32 | 1.28 | 1.36 | 0.57 | 0.58 | 0.73 | 0.69 | 0.46 |
| 5.05 | 1.01 | 1.06 | 1.34 | 1.30 | 1.18 | 0.55 | 0.60 | 0.53 | 0.67 | 0.54 |
| 5.15 | 1.03 | 0.98 | 1.27 | 1.22 | 1.30 | 0.52 | 0.62 | 0.63 | 0.60 | 0.45 |
| 5.25 | 1.04 | 0.97 | 1.22 | 1.17 | 1.18 | 0.57 | 0.61 | 0.55 | 0.58 | 0.43 |
| 5.35 | 1.06 | 0.94 | 1.17 | 1.11 | 1.35 | 0.56 | 0.61 | 0.59 | 0.57 | 0.47 |
| 5.45 | 1.07 | 0.95 | 1.10 | 1.09 | 1.28 | 0.58 | 0.73 | 0.52 | 0.58 | 0.47 |
| 5.55 | 1.09 | 0.98 | 1.03 | 1.02 | 1.26 | 0.60 | 0.67 | 0.53 | 0.58 | 0.49 |
| 5.65 | 1.08 | 1.00 | 1.00 | 1.00 | 1.20 | 0.62 | 0.70 | 0.55 | 0.53 | 0.57 |
| 5.75 | 1.08 | 1.03 | 0.96 | 0.97 | 1.21 | 0.69 | 0.77 | 0.57 | 0.56 | 0.60 |
| 5.85 | 1.05 | 1.04 | 0.94 | 0.97 | 1.22 | 0.72 | 0.84 | 0.60 | 0.60 | 0.56 |
| 5.95 | 1.04 | 1.04 | 0.91 | 0.96 | 1.09 | 0.75 | 0.84 | 0.72 | 0.67 | 0.68 |

At 2060 K:

| r (Å) | O–O | O–Mo | O–La | O–Pr | Mo–Mo | Mo–La | Mo–Pr | La–La | La–Pr | Pr–Pr |
| --- | --- | --- | --- | --- | --- | --- | --- | --- | --- | --- |
| 1.15 | 0.05 | 0 | 0 | 0 | 0 | 0 | 0 | 0 | 0 | 0 |
| 1.25 | 0.12 | 0 | 0 | 0 | 0 | 0 | 0 | 0 | 0 | 0 |
| 1.35 | 0.15 | 0 | 0 | 0 | 0 | 0 | 0 | 0 | 0 | 0 |
| 1.45 | 0.17 | 0 | 0 | 0 | 0 | 0 | 0 | 0 | 0 | 0 |
| 1.55 | 0.14 | 0.12 | 0 | 0 | 0 | 0 | 0 | 0 | 0 | 0 |
| 1.65 | 0.05 | 3.37 | 0 | 0 | 0 | 0 | 0 | 0 | 0 | 0 |
| 1.75 | 0.02 | 9.96 | 0 | 0.06 | 0 | 0 | 0 | 0 | 0 | 0 |
| 1.85 | 0 | 8.01 | 0.02 | 0.28 | 0 | 0 | 0 | 0 | 0 | 0 |
| 1.95 | 0 | 3.05 | 0.15 | 0.81 | 0 | 0 | 0 | 0 | 0 | 0 |
| 2.05 | 0.02 | 1.15 | 0.66 | 1.57 | 0 | 0 | 0 | 0 | 0 | 0 |
| 2.15 | 0.04 | 0.57 | 1.65 | 2.45 | 0 | 0 | 0 | 0 | 0 | 0 |
| 2.25 | 0.15 | 0.34 | 2.46 | 3.03 | 0 | 0 | 0 | 0 | 0 | 0 |
| 2.35 | 0.35 | 0.20 | 3.04 | 3.11 | 0 | 0 | 0 | 0 | 0 | 0 |
| 2.45 | 0.69 | 0.19 | 3.00 | 2.75 | 0 | 0 | 0 | 0 | 0 | 0 |
| 2.55 | 1.13 | 0.18 | 2.65 | 2.28 | 0 | 0 | 0 | 0 | 0 | 0 |
| 2.65 | 1.57 | 0.18 | 2.14 | 1.72 | 0 | 0 | 0 | 0 | 0 | 0 |
| 2.75 | 1.85 | 0.19 | 1.69 | 1.31 | 0 | 0 | 0 | 0 | 0 | 0 |
| 2.85 | 1.93 | 0.21 | 1.27 | 1.02 | 0 | 0 | 0 | 0 | 0 | 0 |
| 2.95 | 1.87 | 0.23 | 0.99 | 0.84 | 0.02 | 0.02 | 0.07 | 0 | 0 | 0 |
| 3.05 | 1.70 | 0.29 | 0.81 | 0.69 | 0.07 | 0.12 | 0.22 | 0 | 0.01 | 0.02 |
| 3.15 | 1.45 | 0.34 | 0.71 | 0.61 | 0.09 | 0.47 | 0.53 | 0.04 | 0.07 | 0.08 |
| 3.25 | 1.24 | 0.45 | 0.62 | 0.57 | 0.21 | 1.04 | 0.99 | 0.13 | 0.19 | 0.24 |
| 3.35 | 1.09 | 0.52 | 0.57 | 0.48 | 0.19 | 1.71 | 1.46 | 0.27 | 0.43 | 0.77 |
| 3.45 | 1.01 | 0.58 | 0.57 | 0.51 | 0.26 | 2.06 | 1.99 | 0.47 | 0.87 | 1.36 |
| 3.55 | 0.97 | 0.65 | 0.55 | 0.52 | 0.40 | 2.35 | 2.12 | 1.01 | 1.33 | 2.00 |
| 3.65 | 0.92 | 0.76 | 0.56 | 0.59 | 0.53 | 2.62 | 2.32 | 1.32 | 1.97 | 2.45 |
| 3.75 | 0.86 | 0.86 | 0.56 | 0.62 | 0.60 | 2.65 | 2.36 | 1.75 | 2.17 | 2.65 |
| 3.85 | 0.87 | 0.95 | 0.62 | 0.62 | 0.73 | 2.76 | 2.37 | 1.71 | 2.46 | 2.78 |
| 3.95 | 0.83 | 1.03 | 0.66 | 0.68 | 0.74 | 2.57 | 2.24 | 2.08 | 2.52 | 2.66 |
| 4.05 | 0.84 | 1.07 | 0.72 | 0.74 | 0.83 | 2.57 | 2.12 | 2.03 | 2.36 | 2.43 |
| 4.15 | 0.83 | 1.16 | 0.77 | 0.86 | 0.96 | 2.18 | 1.82 | 2.03 | 2.16 | 2.40 |
| 4.25 | 0.84 | 1.21 | 0.86 | 0.92 | 1.04 | 1.77 | 1.46 | 1.83 | 1.97 | 1.72 |
| 4.35 | 0.86 | 1.26 | 0.93 | 0.97 | 1.04 | 1.40 | 1.19 | 1.59 | 1.71 | 1.44 |
| 4.45 | 0.89 | 1.25 | 1.01 | 1.08 | 1.09 | 1.16 | 1.05 | 1.47 | 1.49 | 1.27 |
| 4.55 | 0.91 | 1.26 | 1.07 | 1.12 | 1.08 | 0.90 | 0.79 | 1.18 | 1.27 | 0.91 |
| 4.65 | 0.93 | 1.19 | 1.14 | 1.21 | 1.16 | 0.78 | 0.72 | 1.11 | 1.09 | 0.95 |
| 4.75 | 0.95 | 1.18 | 1.23 | 1.25 | 1.15 | 0.73 | 0.67 | 0.97 | 0.86 | 0.81 |
| 4.85 | 0.96 | 1.12 | 1.30 | 1.27 | 1.15 | 0.72 | 0.62 | 0.79 | 0.76 | 0.64 |
| 4.95 | 0.99 | 1.08 | 1.30 | 1.30 | 1.18 | 0.61 | 0.64 | 0.77 | 0.69 | 0.68 |
| 5.05 | 1.01 | 1.03 | 1.30 | 1.26 | 1.20 | 0.52 | 0.66 | 0.68 | 0.56 | 0.51 |
| 5.15 | 1.02 | 1.00 | 1.30 | 1.23 | 1.21 | 0.59 | 0.63 | 0.67 | 0.67 | 0.51 |
| 5.25 | 1.05 | 0.98 | 1.25 | 1.20 | 1.12 | 0.57 | 0.67 | 0.63 | 0.63 | 0.47 |
| 5.35 | 1.05 | 0.97 | 1.18 | 1.11 | 1.12 | 0.63 | 0.74 | 0.61 | 0.59 | 0.45 |
| 5.45 | 1.07 | 0.98 | 1.11 | 1.06 | 1.18 | 0.65 | 0.68 | 0.49 | 0.60 | 0.46 |
| 5.55 | 1.06 | 0.97 | 1.06 | 1.03 | 1.24 | 0.66 | 0.71 | 0.63 | 0.60 | 0.49 |
| 5.65 | 1.08 | 1.02 | 0.99 | 0.99 | 1.19 | 0.73 | 0.75 | 0.55 | 0.59 | 0.50 |
| 5.75 | 1.06 | 1.05 | 0.96 | 0.98 | 1.16 | 0.70 | 0.79 | 0.59 | 0.61 | 0.54 |
| 5.85 | 1.04 | 1.04 | 0.95 | 0.98 | 1.23 | 0.75 | 0.88 | 0.63 | 0.63 | 0.57 |
| 5.95 | 1.05 | 1.04 | 0.92 | 0.93 | 1.14 | 0.77 | 0.92 | 0.64 | 0.71 | 0.61 |

At 2320 K:

| r (Å) | O–O | O–Mo | O–La | O–Pr | Mo–Mo | Mo–La | Mo–Pr | La–La | La–Pr | Pr–Pr |
| --- | --- | --- | --- | --- | --- | --- | --- | --- | --- | --- |
| 1.15 | 0.07 | 0 | 0 | 0 | 0 | 0 | 0 | 0 | 0 | 0 |
| 1.25 | 0.15 | 0 | 0 | 0 | 0 | 0 | 0 | 0 | 0 | 0 |
| 1.35 | 0.14 | 0 | 0 | 0 | 0 | 0 | 0 | 0 | 0 | 0 |
| 1.45 | 0.17 | 0 | 0 | 0 | 0 | 0 | 0 | 0 | 0 | 0 |
| 1.55 | 0.14 | 0.18 | 0 | 0 | 0 | 0 | 0 | 0 | 0 | 0 |
| 1.65 | 0.06 | 3.55 | 0 | 0.01 | 0 | 0 | 0 | 0 | 0 | 0 |
| 1.75 | 0.02 | 9.69 | 0 | 0.07 | 0 | 0 | 0 | 0 | 0 | 0 |
| 1.85 | 0 | 7.88 | 0.03 | 0.31 | 0 | 0 | 0 | 0 | 0 | 0 |
| 1.95 | 0.01 | 3.32 | 0.20 | 0.90 | 0 | 0 | 0 | 0 | 0 | 0 |
| 2.05 | 0.02 | 1.25 | 0.75 | 1.64 | 0 | 0 | 0 | 0 | 0 | 0 |
| 2.15 | 0.06 | 0.60 | 1.74 | 2.46 | 0 | 0 | 0 | 0 | 0 | 0 |
| 2.25 | 0.20 | 0.37 | 2.54 | 2.88 | 0 | 0 | 0 | 0 | 0 | 0 |
| 2.35 | 0.40 | 0.30 | 3.01 | 2.94 | 0 | 0 | 0 | 0 | 0 | 0 |
| 2.45 | 0.74 | 0.21 | 2.89 | 2.65 | 0 | 0 | 0 | 0 | 0 | 0 |
| 2.55 | 1.17 | 0.20 | 2.58 | 2.12 | 0 | 0 | 0 | 0 | 0 | 0 |
| 2.65 | 1.54 | 0.20 | 2.05 | 1.70 | 0 | 0 | 0 | 0 | 0 | 0 |
| 2.75 | 1.79 | 0.21 | 1.56 | 1.27 | 0.01 | 0 | 0 | 0 | 0 | 0 |
| 2.85 | 1.95 | 0.21 | 1.27 | 1.13 | 0.01 | 0.01 | 0.02 | 0 | 0.01 | 0 |
| 2.95 | 1.83 | 0.25 | 1.02 | 0.82 | 0.03 | 0.06 | 0.05 | 0 | 0 | 0.03 |
| 3.05 | 1.60 | 0.30 | 0.84 | 0.70 | 0.06 | 0.23 | 0.30 | 0.01 | 0.03 | 0.06 |
| 3.15 | 1.42 | 0.35 | 0.73 | 0.62 | 0.17 | 0.52 | 0.64 | 0.07 | 0.10 | 0.12 |
| 3.25 | 1.27 | 0.46 | 0.65 | 0.62 | 0.17 | 1.00 | 1.23 | 0.09 | 0.22 | 0.48 |
| 3.35 | 1.12 | 0.51 | 0.58 | 0.55 | 0.26 | 1.73 | 1.74 | 0.26 | 0.58 | 0.78 |
| 3.45 | 1.04 | 0.60 | 0.60 | 0.56 | 0.38 | 2.10 | 2.15 | 0.55 | 1.08 | 1.52 |
| 3.55 | 0.97 | 0.69 | 0.56 | 0.57 | 0.43 | 2.36 | 2.27 | 0.91 | 1.50 | 1.51 |
| 3.65 | 0.92 | 0.75 | 0.61 | 0.61 | 0.56 | 2.55 | 2.44 | 1.22 | 1.78 | 2.04 |
| 3.75 | 0.89 | 0.85 | 0.62 | 0.60 | 0.58 | 2.64 | 2.32 | 1.75 | 2.17 | 2.36 |
| 3.85 | 0.84 | 0.93 | 0.64 | 0.65 | 0.71 | 2.65 | 2.48 | 1.99 | 2.41 | 2.30 |
| 3.95 | 0.82 | 1.02 | 0.69 | 0.70 | 0.73 | 2.45 | 2.19 | 1.89 | 2.26 | 2.27 |
| 4.05 | 0.85 | 1.04 | 0.74 | 0.76 | 0.92 | 2.31 | 2.09 | 2.12 | 2.33 | 2.15 |
| 4.15 | 0.85 | 1.17 | 0.80 | 0.83 | 0.87 | 1.99 | 1.81 | 1.98 | 2.02 | 1.99 |
| 4.25 | 0.83 | 1.21 | 0.84 | 0.90 | 0.92 | 1.60 | 1.41 | 1.72 | 1.88 | 1.54 |
| 4.35 | 0.86 | 1.21 | 0.94 | 1.01 | 1.03 | 1.42 | 1.22 | 1.78 | 1.74 | 1.52 |
| 4.45 | 0.87 | 1.23 | 1.01 | 1.08 | 1.07 | 1.13 | 1.01 | 1.49 | 1.53 | 1.34 |
| 4.55 | 0.91 | 1.22 | 1.08 | 1.11 | 1.19 | 0.96 | 0.83 | 1.41 | 1.31 | 0.99 |
| 4.65 | 0.94 | 1.21 | 1.18 | 1.17 | 1.18 | 0.78 | 0.75 | 1.20 | 1.11 | 1.02 |
| 4.75 | 0.97 | 1.13 | 1.21 | 1.23 | 1.04 | 0.69 | 0.76 | 0.97 | 0.98 | 0.75 |
| 4.85 | 0.98 | 1.10 | 1.22 | 1.28 | 1.21 | 0.67 | 0.67 | 0.90 | 0.89 | 0.82 |
| 4.95 | 1.00 | 1.08 | 1.26 | 1.24 | 1.19 | 0.69 | 0.64 | 0.82 | 0.74 | 0.54 |
| 5.05 | 1.01 | 1.00 | 1.27 | 1.26 | 1.12 | 0.63 | 0.58 | 0.71 | 0.65 | 0.58 |
| 5.15 | 1.02 | 1.04 | 1.25 | 1.19 | 1.24 | 0.61 | 0.57 | 0.64 | 0.67 | 0.53 |
| 5.25 | 1.05 | 0.98 | 1.22 | 1.19 | 1.17 | 0.66 | 0.70 | 0.73 | 0.61 | 0.57 |
| 5.35 | 1.04 | 0.99 | 1.15 | 1.12 | 1.18 | 0.64 | 0.63 | 0.68 | 0.60 | 0.59 |
| 5.45 | 1.06 | 0.99 | 1.13 | 1.09 | 1.17 | 0.61 | 0.69 | 0.62 | 0.59 | 0.57 |
| 5.55 | 1.07 | 1.01 | 1.04 | 1.04 | 1.09 | 0.63 | 0.71 | 0.67 | 0.62 | 0.62 |
| 5.65 | 1.06 | 1.02 | 1.02 | 1.01 | 1.10 | 0.71 | 0.70 | 0.62 | 0.65 | 0.63 |
| 5.75 | 1.06 | 1.03 | 0.99 | 0.99 | 1.17 | 0.73 | 0.72 | 0.64 | 0.68 | 0.64 |
| 5.85 | 1.05 | 1.05 | 0.98 | 0.97 | 1.23 | 0.78 | 0.82 | 0.65 | 0.70 | 0.72 |
| 5.95 | 1.03 | 1.05 | 0.94 | 0.95 | 1.10 | 0.82 | 0.88 | 0.70 | 0.73 | 0.65 |

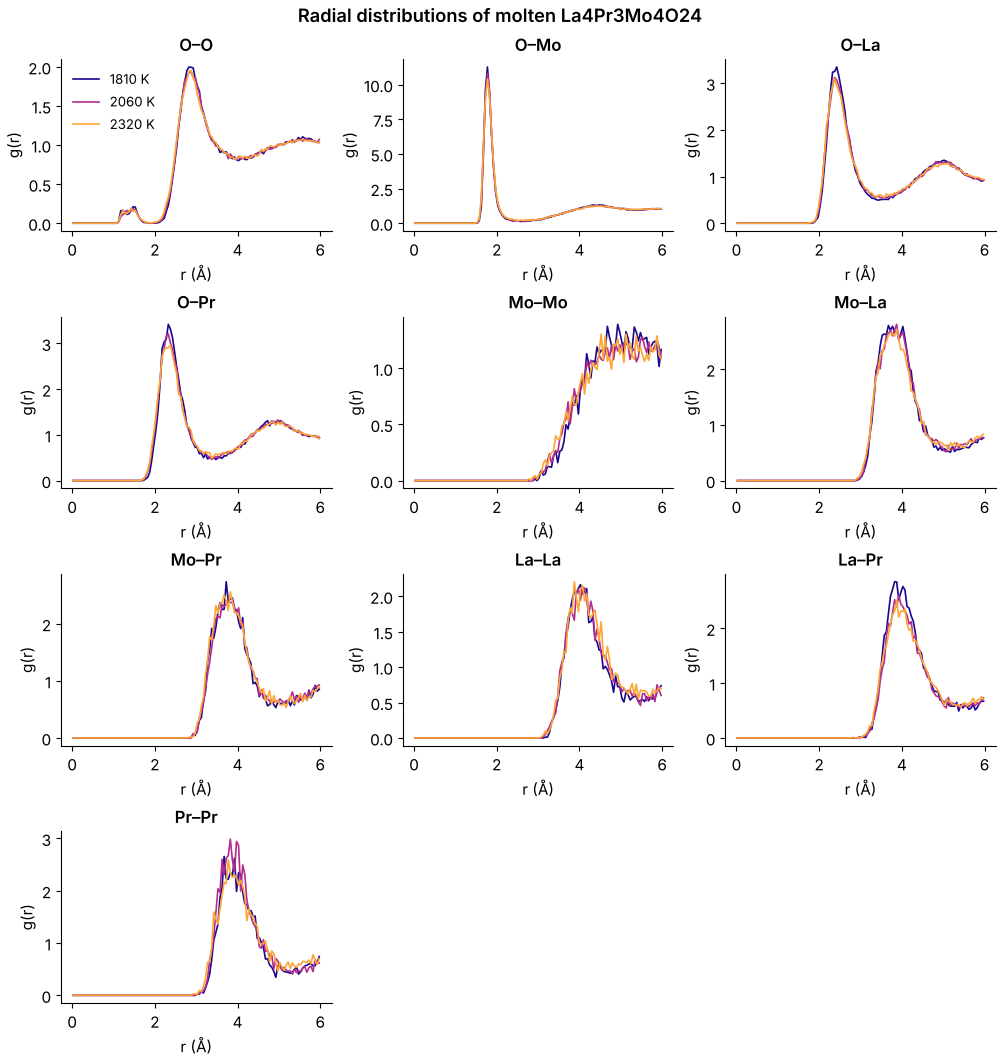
The radial distribution of each pair of elements in molten La4Pr3Mo4O24, at 1810, 2060 and 2320 K.

The number of neighbours is the integral of 4πr²ρ g(r) out to the minimum after the first peak, on the finer steps. A peak under 0.8 doesn't count, and a pair is left out unless g(r), smoothed, then falls to under 1 and under 0.6 of the peak within the range gathered.

| T (K) | Pair | Peak (Å) | Height | Minimum (Å) | Of the second round the first | Of the first round the second |
| --- | --- | --- | --- | --- | --- | --- |
| 1810 | O–O | 2.83 | 2.0 | 4.05 | 10.48 | 10.48 |
| 2060 | O–O | 2.88 | 1.9 | 4.10 | 10.68 | 10.68 |
| 2320 | O–O | 2.88 | 2.0 | 3.95 | 9.53 | 9.53 |
| 1810 | O–Mo | 1.78 | 11.3 | 2.65 | 0.76 | 4.55 |
| 2060 | O–Mo | 1.78 | 10.8 | 2.60 | 0.75 | 4.51 |
| 2320 | O–Mo | 1.78 | 10.4 | 2.55 | 0.75 | 4.50 |
| 1810 | O–La | 2.43 | 3.3 | 3.50 | 1.30 | 7.78 |
| 2060 | O–La | 2.38 | 3.1 | 3.60 | 1.34 | 8.06 |
| 2320 | O–La | 2.38 | 3.1 | 3.60 | 1.33 | 7.95 |
| 1810 | O–Pr | 2.33 | 3.4 | 3.50 | 0.96 | 7.69 |
| 2060 | O–Pr | 2.33 | 3.2 | 3.40 | 0.91 | 7.26 |
| 2320 | O–Pr | 2.38 | 3.0 | 3.45 | 0.91 | 7.27 |
| 1810 | Mo–La | 3.68 | 2.8 | 5.15 | 4.24 | 4.24 |
| 2060 | Mo–La | 3.88 | 2.8 | 5.10 | 4.12 | 4.12 |
| 2320 | Mo–La | 3.88 | 2.7 | 5.15 | 4.04 | 4.04 |
| 1810 | Mo–Pr | 3.73 | 2.7 | 4.95 | 2.63 | 3.51 |
| 2060 | Mo–Pr | 3.78 | 2.4 | 4.90 | 2.57 | 3.42 |
| 2320 | Mo–Pr | 3.68 | 2.5 | 5.15 | 2.86 | 3.81 |
| 1810 | La–La | 4.03 | 2.2 | 5.50 | 3.79 | 3.79 |
| 2060 | La–La | 4.08 | 2.1 | 5.50 | 3.91 | 3.91 |
| 2320 | La–La | 4.08 | 2.2 | 5.70 | 4.35 | 4.35 |
| 1810 | La–Pr | 3.83 | 2.9 | 5.70 | 3.77 | 5.03 |
| 2060 | La–Pr | 3.93 | 2.6 | 5.45 | 3.20 | 4.26 |
| 2320 | La–Pr | 3.88 | 2.5 | 5.40 | 3.14 | 4.19 |
| 1810 | Pr–Pr | 3.93 | 2.6 | 5.25 | 2.75 | 2.75 |
| 2060 | Pr–Pr | 3.83 | 3.0 | 5.35 | 3.11 | 3.11 |
| 2320 | Pr–Pr | 3.78 | 2.6 | 5.10 | 2.68 | 2.68 |

The same integral, out to about a covalent bond's length, shows bonds between elements that were given negative nominal charges, which those charges don't allow for. The crystal's are counted for as many atoms.

| T (K) | Pair | Within (Å) | Bonds in the box |
| --- | --- | --- | --- |
| crystal at rest | O–O | 1.70 | 8.0 |
| 1810 | O–O | 1.70 | 7.2 |
| 2060 | O–O | 1.70 | 6.6 |
| 2320 | O–O | 1.70 | 6.6 |

### Diffusion

The mean squared displacement of O, in Å²:

| Time (ps) | 1810 K | 2060 K | 2320 K |
| --- | --- | --- | --- |
| 0.1 | 0.58 | 0.69 | 0.80 |
| 0.2 | 1.00 | 1.23 | 1.45 |
| 0.3 | 1.32 | 1.65 | 1.98 |
| 0.4 | 1.58 | 2.01 | 2.45 |
| 0.7 | 2.23 | 2.93 | 3.72 |
| 1.2 | 3.09 | 4.23 | 5.56 |
| 1.9 | 4.20 | 5.90 | 7.94 |
| 3.1 | 5.92 | 8.53 | 11.75 |
| 5.0 | 8.40 | 12.36 | 17.41 |
| 7.5 | 11.40 | 17.01 | 24.66 |
| 10.0 | 14.30 | 22.11 | 31.95 |
| 12.5 | 17.37 | 26.99 | 39.15 |
| 15.0 | 20.34 | 32.22 | 46.98 |
| 17.5 | 23.12 | 37.60 | 54.60 |
| 20.0 | 25.92 | 43.06 | 62.63 |

The mean squared displacement of Mo, in Å²:

| Time (ps) | 1810 K | 2060 K | 2320 K |
| --- | --- | --- | --- |
| 0.1 | 0.21 | 0.24 | 0.28 |
| 0.2 | 0.46 | 0.55 | 0.63 |
| 0.3 | 0.64 | 0.78 | 0.92 |
| 0.4 | 0.77 | 0.96 | 1.16 |
| 0.7 | 1.08 | 1.40 | 1.80 |
| 1.2 | 1.48 | 2.02 | 2.72 |
| 1.9 | 1.99 | 2.83 | 3.93 |
| 3.1 | 2.82 | 4.17 | 5.91 |
| 5.0 | 4.07 | 6.35 | 9.04 |
| 7.5 | 5.64 | 9.12 | 12.86 |
| 10.0 | 7.31 | 12.44 | 16.98 |
| 12.5 | 9.07 | 15.59 | 20.88 |
| 15.0 | 10.89 | 19.10 | 25.39 |
| 17.5 | 12.53 | 22.76 | 29.79 |
| 20.0 | 14.28 | 26.10 | 35.46 |

The mean squared displacement of La, in Å²:

| Time (ps) | 1810 K | 2060 K | 2320 K |
| --- | --- | --- | --- |
| 0.1 | 0.22 | 0.25 | 0.28 |
| 0.2 | 0.47 | 0.56 | 0.65 |
| 0.3 | 0.64 | 0.79 | 0.94 |
| 0.4 | 0.77 | 0.96 | 1.19 |
| 0.7 | 1.09 | 1.43 | 1.81 |
| 1.2 | 1.50 | 2.11 | 2.72 |
| 1.9 | 2.04 | 3.02 | 3.97 |
| 3.1 | 3.01 | 4.47 | 5.99 |
| 5.0 | 4.50 | 6.73 | 9.17 |
| 7.5 | 6.54 | 9.78 | 13.51 |
| 10.0 | 8.54 | 12.95 | 17.46 |
| 12.5 | 10.71 | 15.84 | 21.87 |
| 15.0 | 12.88 | 18.75 | 26.60 |
| 17.5 | 15.50 | 21.96 | 30.57 |
| 20.0 | 17.22 | 23.78 | 35.92 |

The mean squared displacement of Pr, in Å²:

| Time (ps) | 1810 K | 2060 K | 2320 K |
| --- | --- | --- | --- |
| 0.1 | 0.21 | 0.24 | 0.28 |
| 0.2 | 0.45 | 0.53 | 0.64 |
| 0.3 | 0.62 | 0.76 | 0.94 |
| 0.4 | 0.75 | 0.95 | 1.19 |
| 0.7 | 1.06 | 1.41 | 1.83 |
| 1.2 | 1.44 | 2.05 | 2.77 |
| 1.9 | 1.94 | 2.97 | 4.11 |
| 3.1 | 2.83 | 4.45 | 6.48 |
| 5.0 | 4.19 | 6.73 | 10.39 |
| 7.5 | 5.78 | 9.50 | 15.66 |
| 10.0 | 7.60 | 12.38 | 20.62 |
| 12.5 | 9.48 | 15.23 | 24.78 |
| 15.0 | 10.82 | 18.60 | 29.92 |
| 17.5 | 12.93 | 21.87 | 35.14 |
| 20.0 | 14.80 | 25.21 | 40.58 |

D is a sixth of the slope between a tenth and four tenths of the run, with an error from resampling the atoms. The table has it in 10⁻⁵ cm²/s, which is a tenth of an Å²/ps.

| Element | 1810 K | 2060 K | 2320 K |
| --- | --- | --- | --- |
| O | 1.95 ± 0.10 | 3.41 ± 0.22 | 5.01 ± 0.25 |
| Mo | 1.14 ± 0.16 | 2.22 ± 0.27 | 2.89 ± 0.38 |
| La | 1.44 ± 0.17 | 1.94 ± 0.17 | 2.94 ± 0.46 |
| Pr | 1.17 ± 0.14 | 2.06 ± 0.29 | 3.31 ± 0.39 |

No ionic conductivity is given for a run that isn't fluid, or in which 3% of the anions or more are bonded to one another.

### Viscosity

The viscosity is V/kT times the integral of a shear stress's correlation with itself. Five independent shear stresses were followed, each in two halves of the run, and the error is the standard error of those ten. The table has the integral in mPa s against its upper limit.

| Limit (ps) | 1810 K | 2060 K | 2320 K |
| --- | --- | --- | --- |
| 0.2 | 3.23 ± 0.25 | 2.55 ± 0.14 | 2.21 ± 0.11 |
| 0.4 | 4.32 ± 0.39 | 3.16 ± 0.22 | 2.57 ± 0.11 |
| 0.6 | 5.15 ± 0.50 | 3.69 ± 0.32 | 2.84 ± 0.17 |
| 0.8 | 5.67 ± 0.61 | 3.95 ± 0.40 | 3.05 ± 0.25 |
| 1.0 | 6.17 ± 0.77 | 4.38 ± 0.45 | 3.17 ± 0.35 |
| 1.2 | 6.37 ± 0.91 | 4.45 ± 0.49 | 3.18 ± 0.36 |
| 1.4 | 6.52 ± 0.94 | 4.49 ± 0.54 | 3.37 ± 0.38 |
| 1.6 | 6.46 ± 1.01 | 4.52 ± 0.57 | 3.52 ± 0.41 |
| 1.8 | 6.49 ± 1.14 | 4.70 ± 0.60 | 3.54 ± 0.40 |
| 2.0 | 6.44 ± 1.29 | 4.72 ± 0.64 | 3.69 ± 0.43 |
| 2.2 | 6.29 ± 1.41 | 4.65 ± 0.68 | 3.92 ± 0.48 |
| 2.4 | 6.15 ± 1.56 | 4.64 ± 0.70 | 4.02 ± 0.51 |
| 2.6 | 6.09 ± 1.73 | 4.51 ± 0.69 | 4.17 ± 0.52 |
| 2.8 | 6.07 ± 1.91 | 4.51 ± 0.64 | 4.38 ± 0.53 |
| 3.0 | 6.19 ± 2.10 | 4.38 ± 0.59 | 4.48 ± 0.54 |
| 3.2 | 6.31 ± 2.25 | 4.46 ± 0.57 | 4.53 ± 0.53 |
| 3.4 | 6.47 ± 2.35 | 4.36 ± 0.59 | 4.70 ± 0.53 |
| 3.6 | 6.89 ± 2.44 | 4.36 ± 0.61 | 4.71 ± 0.55 |
| 3.8 | 7.02 ± 2.57 | 4.35 ± 0.68 | 4.65 ± 0.61 |
| 4.0 | 7.02 ± 2.68 | 4.27 ± 0.80 | 4.62 ± 0.63 |

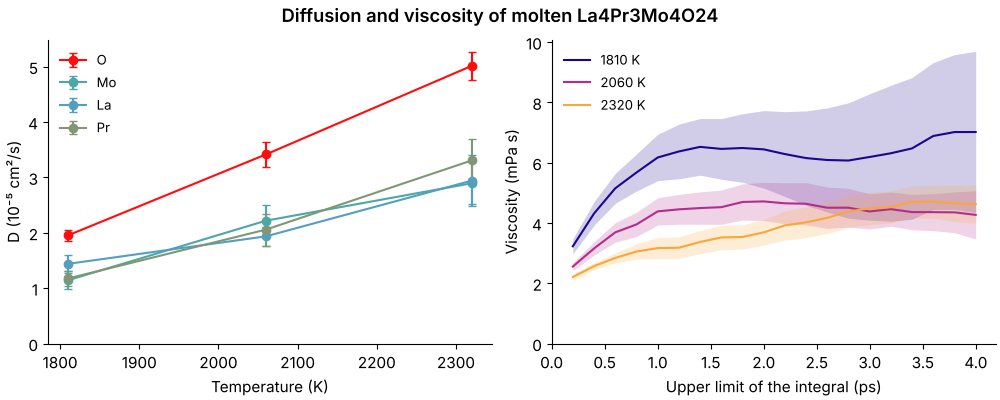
Each element's diffusion coefficient in molten La4Pr3Mo4O24 against temperature (left), and the Green–Kubo integral of its shear stress with its standard error (right). Its noise grows with the limit, so a viscosity is read from the first stretch that rises by under 15%, if there is one, and leaves out any later drift.

Noise grows with the limit, so the value taken is the mean over the first stretch, from 0.6, 1, 1.4 or 2 ps to twice that, in which the integral rises by under 15%. Half that stretch's change is added to its error in quadrature. Failing such a stretch the last is used, and gives only a lower limit if the rise is larger than the error. At 1810 K it is 6.41 ± 1.02 mPa s, from 1 to 2 ps. At 2060 K it is 4.54 ± 0.57 mPa s, from 1 to 2 ps. At 2320 K it is 3.06 ± 0.33 mPa s, from 0.6 to 1.2 ps.

In the runs of the melt the potential warned, for 32% of the configurations, that its answers are less reliable.

